# Simulated properties of KRbAgSn3F9, polymorph S544

The nominal charges in KRbAgSn3F9 are K +1, Rb +1, Ag +1, Sn +2 and F -1. A structure search gave the polymorphs and their orderings their names. “The learned potential” is the interatomic potential of that search. Our DFT code, like VASP, is a plane-wave DFT code. These logs supplement a report on the compound, whose other calculations supply the inputs that aren't derived here.

S544, an ordered state, as relaxed in r²SCAN+rVV10 with no U, in fractional coordinates:
P1; a 7.526, b 7.528, c 11.041, α 70.1, β 82.8, γ 68.2
K 0.524 0.187 0.100
K 0.024 0.283 0.907
Rb 0.023 0.675 0.127
Rb 0.524 0.799 0.879
Ag 0.449 0.406 0.501
Ag 0.947 0.907 0.505
Sn 0.018 0.100 0.265
Sn 0.519 0.361 0.741
Sn 0.958 0.416 0.511
Sn 0.518 0.601 0.260
Sn 0.017 0.859 0.745
Sn 0.459 0.923 0.494
F 0.747 0.062 0.799
F 0.803 0.405 0.222
F 0.887 0.089 0.122
F 0.386 0.210 0.884
F 0.658 0.395 0.869
F 0.159 0.260 0.136
F 0.177 0.367 0.382
F 0.247 0.857 0.210
F 0.846 0.700 0.383
F 0.436 0.542 0.117
F 0.615 0.805 0.134
F 0.110 0.524 0.592
F 0.304 0.626 0.781
F 0.679 0.747 0.623
F 0.938 0.655 0.889
F 0.608 0.113 0.411
F 0.348 0.080 0.622
F 0.117 0.936 0.872
Rb has 10 F at 2.85–3.02 Å; K has 6 F at 2.57–2.78 Å; Ag has 4 F at 2.55–2.72 Å; Sn has 3 or 4 F at 1.99–2.20 Å; Ag–Sn contacts of 2.65 Å.
By those neighbours, the Rb polyhedra share edges with one another and form chains; the K polyhedra share edges with one another and form chains; the Ag polyhedra share corners with one another and form chains; the Sn polyhedra share corners with one another and form isolated groups and chains. All the bonds between cations and anions together form a three-dimensional network.

A calculation below may use another cell or other axes, or relax the structure again.

## Charges and bonding of KRbAgSn3F9 in polymorph S544

It is one ordered structure, in space group P1.

Bader's analysis divides space at the surfaces across which the electron density has no gradient, so that each nucleus has a basin. The basins were found in the density of all electrons, rebuilt from the projector-augmented waves, with the weights of Yu and Trinkle in critic2. The smooth valence density was then added up in them, since a grid can't resolve the cusps at the nuclei.

The cell has 30 atoms, and these vectors in Å, which fix the axes x, y and z and all fractional coordinates: a₁ = (7.5256, -0.0472, -0.0017); a₂ = (2.8421, 6.9713, 0.0043); a₃ = (1.4154, 3.4768, 10.3835). The density is that of r²SCAN+rVV10 in VASP at 600 eV, on a 3×3×2 mesh of k-points, and is tabulated on a grid of 108×108×160 points.

```
       N       E                     dE             d eps       ncg     rms          rms(c)
DAV:   1    -0.357305904079E+03   -0.35731E+03   -0.11150E+01  6168   0.364E+01    0.381E+01
DAV:   2    -0.357105228545E+03    0.20068E+00   -0.14048E+00  6752   0.204E+01    0.264E+01
DAV:   3    -0.357153370165E+03   -0.48142E-01   -0.62597E-01  6784   0.728E+00    0.766E+00
DAV:   4    -0.357135189834E+03    0.18180E-01   -0.17335E-01  6792   0.697E+00    0.533E+00
DAV:   5    -0.357137975110E+03   -0.27853E-02   -0.38620E-02  6800   0.164E+00    0.256E+00
DAV:   6    -0.357138174613E+03   -0.19950E-03   -0.99471E-03  6800   0.112E+00    0.111E+00
DAV:   7    -0.357138238920E+03   -0.64308E-04   -0.42217E-03  6800   0.520E-01    0.151E-01
DAV:   8    -0.357138215861E+03    0.23059E-04   -0.22328E-03  6800   0.483E-01    0.121E-01
DAV:   9    -0.357138431548E+03   -0.21569E-03   -0.14375E-03  6800   0.252E-01    0.372E-01
DAV:  10    -0.357138453829E+03   -0.22281E-04   -0.82117E-04  6632   0.210E-01    0.880E-02
DAV:  11    -0.357138518609E+03   -0.64780E-04   -0.49226E-04  5384   0.132E-01    0.282E-02
DAV:  12    -0.357138552576E+03   -0.33967E-04   -0.30447E-04  4616   0.127E-01    0.416E-02
DAV:  13    -0.357138583278E+03   -0.30702E-04   -0.19636E-04  4184   0.827E-02    0.150E-02
DAV:  14    -0.357138597334E+03   -0.14056E-04   -0.12524E-04  3896   0.868E-02    0.185E-02
DAV:  15    -0.357138603321E+03   -0.59866E-05   -0.79050E-05  3440   0.559E-02
   1 F= -.35713860E+03 E0= -.35713860E+03  d E =-.946663E-18
```

This is critic2's table, with the atoms in order of atomic number. Volumes are in bohr³, each of 0.14818 Å³. The last column has the valence electrons in each basin, and the columns cp, ncp and mult, which label the sites, aren't used. Nor are Pop and Lap, the sums of the whole density and its Laplacian, which the cusps spoil.

```
* Integrated atomic properties
# Integrable properties 1 to 4
# Id   cp   ncp   Name  Z   mult     Volume            Pop             Lap          electrons
  1    1    1      F    9   --   1.07998542E+02  9.78872915E+00  2.98135892E-01  7.81122992E+00
  2    2    2      F    9   --   1.04601298E+02  9.75720960E+00  5.29696273E-01  7.80786654E+00
  3    3    3      F    9   --   1.08504446E+02  9.72609715E+00 -3.72521887E-01  7.78043172E+00
  4    4    4      F    9   --   1.08693343E+02  9.71878982E+00  1.10351204E-01  7.77855210E+00
  5    5    5      F    9   --   1.07925095E+02  9.82652082E+00 -2.60947683E-01  7.77243322E+00
  6    6    6      F    9   --   1.07726326E+02  9.91740539E+00 -4.42883109E-01  7.77072573E+00
  7    7    7      F    9   --   1.06935286E+02  9.85055538E+00  1.01041612E+00  7.79471760E+00
  8    8    8      F    9   --   1.08289439E+02  9.75341528E+00  8.42091284E-01  7.81201295E+00
  9    9    9      F    9   --   1.07003996E+02  9.76733983E+00  2.04099297E-01  7.79363023E+00
  10   10   10     F    9   --   1.12086560E+02  9.76110464E+00  6.03569229E-01  7.78204583E+00
  11   11   11     F    9   --   1.10511676E+02  9.71552967E+00  1.39414572E+00  7.77182612E+00
  12   12   12     F    9   --   1.04954689E+02  9.74859145E+00  3.23770882E-01  7.78377587E+00
  13   13   13     F    9   --   1.04669363E+02  9.79405451E+00  1.54680551E+00  7.80800187E+00
  14   14   14     F    9   --   1.06612282E+02  9.74358530E+00 -1.59584470E-01  7.79318479E+00
  15   15   15     F    9   --   1.11729154E+02  9.83293626E+00 -1.08728965E+00  7.77938440E+00
  16   16   16     F    9   --   1.03884621E+02  9.80853629E+00  2.49406229E-01  7.78196401E+00
  17   17   17     F    9   --   1.07077291E+02  9.72336945E+00 -4.89776850E-02  7.79357545E+00
  18   18   18     F    9   --   1.11014636E+02  9.72537036E+00 -6.30794152E-01  7.77415957E+00
  19   19   19     K    19  --   1.34653003E+02  1.80910593E+01 -1.56821763E+00  8.09604389E+00
  20   20   20     K    19  --   1.34765413E+02  1.76552592E+01 -3.71699672E-01  8.09623569E+00
  21   21   21     Rb   37  --   1.65151386E+02  3.46189711E+01  5.01462906E-01  8.08444435E+00
  22   22   22     Rb   37  --   1.65410788E+02  3.45939957E+01 -7.52033821E-01  8.08465489E+00
  23   23   23     Ag   47  --   1.53974323E+02  4.51893908E+01  3.33562178E+00  1.86761649E+01
  24   24   24     Ag   47  --   1.53751258E+02  4.73642712E+01  9.40462141E+00  1.86769748E+01
  25   25   25     Sn   50  --   1.24301025E+02  4.74745217E+01  1.00176471E-01  1.22695701E+01
  26   26   26     Sn   50  --   1.24892303E+02  4.71013376E+01 -2.28823627E+00  1.22731716E+01
  27   27   27     Sn   50  --   1.68969321E+02  4.68579020E+01 -4.89957833E+00  1.25090095E+01
  28   28   28     Sn   50  --   1.24459883E+02  4.71206192E+01  2.29460520E-01  1.22657148E+01
  29   29   29     Sn   50  --   1.25223364E+02  4.81559770E+01 -4.33589150E+00  1.22684197E+01
  30   30   30     Sn   50  --   1.69061385E+02  4.68583732E+01 -3.46517486E+00  1.25100756E+01
------------------------------------------------------------------------------------------------
  Sum                            3.68483149E+03  6.57040818E+02 -1.14859233E-11  2.83999998E+02
```

critic2 took 12.1 s, reading the grids included, with 16 threads (AMD EPYC).

The basins hold 284.000 of the cell's 284 valence electrons, and fill 546.04 of its 546.04 Å³. An atom's charge is the valence count that the calculation gives it, less the electrons N in its basin. Its radius is that of a sphere of the basin's volume.

| Site | Atoms | Fractional position | Valence | N | Charge (e) | Volume (Å³) | Radius (Å) |
| --- | --- | --- | --- | --- | --- | --- | --- |
| K1 | 1 | 0.524 0.187 0.100 | 9 | 8.096 | +0.904 | 19.95 | 1.68 |
| K2 | 1 | 0.024 0.283 0.907 | 9 | 8.096 | +0.904 | 19.97 | 1.68 |
| Rb1 | 1 | 0.023 0.675 0.127 | 9 | 8.084 | +0.916 | 24.47 | 1.80 |
| Rb2 | 1 | 0.524 0.799 0.879 | 9 | 8.085 | +0.915 | 24.51 | 1.80 |
| Ag1 | 1 | 0.449 0.406 0.501 | 19 | 18.676 | +0.324 | 22.82 | 1.76 |
| Ag2 | 1 | 0.947 0.907 0.505 | 19 | 18.677 | +0.323 | 22.78 | 1.76 |
| Sn1 | 1 | 0.018 0.100 0.265 | 14 | 12.270 | +1.730 | 18.42 | 1.64 |
| Sn2 | 1 | 0.519 0.361 0.741 | 14 | 12.273 | +1.727 | 18.51 | 1.64 |
| Sn3 | 1 | 0.958 0.416 0.511 | 14 | 12.509 | +1.491 | 25.04 | 1.81 |
| Sn4 | 1 | 0.518 0.601 0.260 | 14 | 12.266 | +1.734 | 18.44 | 1.64 |
| Sn5 | 1 | 0.017 0.859 0.745 | 14 | 12.268 | +1.732 | 18.56 | 1.64 |
| Sn6 | 1 | 0.459 0.923 0.494 | 14 | 12.510 | +1.490 | 25.05 | 1.82 |
| F1 | 1 | 0.747 0.062 0.799 | 7 | 7.811 | -0.811 | 16.00 | 1.56 |
| F2 | 1 | 0.803 0.405 0.222 | 7 | 7.808 | -0.808 | 15.50 | 1.55 |
| F3 | 1 | 0.887 0.089 0.122 | 7 | 7.780 | -0.780 | 16.08 | 1.57 |
| F4 | 1 | 0.386 0.210 0.884 | 7 | 7.779 | -0.779 | 16.11 | 1.57 |
| F5 | 1 | 0.658 0.395 0.869 | 7 | 7.772 | -0.772 | 15.99 | 1.56 |
| F6 | 1 | 0.159 0.260 0.136 | 7 | 7.771 | -0.771 | 15.96 | 1.56 |
| F7 | 1 | 0.177 0.367 0.382 | 7 | 7.795 | -0.795 | 15.85 | 1.56 |
| F8 | 1 | 0.247 0.857 0.210 | 7 | 7.812 | -0.812 | 16.05 | 1.56 |
| F9 | 1 | 0.846 0.700 0.383 | 7 | 7.794 | -0.794 | 15.86 | 1.56 |
| F10 | 1 | 0.436 0.542 0.117 | 7 | 7.782 | -0.782 | 16.61 | 1.58 |
| F11 | 1 | 0.615 0.805 0.134 | 7 | 7.772 | -0.772 | 16.38 | 1.58 |
| F12 | 1 | 0.110 0.524 0.592 | 7 | 7.784 | -0.784 | 15.55 | 1.55 |
| F13 | 1 | 0.304 0.626 0.781 | 7 | 7.808 | -0.808 | 15.51 | 1.55 |
| F14 | 1 | 0.679 0.747 0.623 | 7 | 7.793 | -0.793 | 15.80 | 1.56 |
| F15 | 1 | 0.938 0.655 0.889 | 7 | 7.779 | -0.779 | 16.56 | 1.58 |
| F16 | 1 | 0.608 0.113 0.411 | 7 | 7.782 | -0.782 | 15.39 | 1.54 |
| F17 | 1 | 0.348 0.080 0.622 | 7 | 7.794 | -0.794 | 15.87 | 1.56 |
| F18 | 1 | 0.117 0.936 0.872 | 7 | 7.774 | -0.774 | 16.45 | 1.58 |

For an error bar the charges were found again in r²SCAN with lighter settings: 500 eV, a 2×2×1 mesh, a grid of 90×90×144 points and no rVV10.

```
* Integrated atomic properties
# Integrable properties 1 to 4
# Id   cp   ncp   Name  Z   mult     Volume            Pop             Lap          electrons
  1    1    1      F    9   --   1.07129760E+02  9.81120915E+00  7.09660552E-01  7.80907860E+00
  2    2    2      F    9   --   1.03942211E+02  9.74015800E+00  6.06099164E-01  7.80628502E+00
  3    3    3      F    9   --   1.08325048E+02  9.76224306E+00 -2.24192932E-01  7.78053804E+00
  4    4    4      F    9   --   1.08522890E+02  9.77362304E+00 -2.01398165E-01  7.77773375E+00
  5    5    5      F    9   --   1.07678153E+02  9.74368186E+00 -2.54731213E-01  7.77225403E+00
  6    6    6      F    9   --   1.07686394E+02  9.68273097E+00 -6.14784630E-01  7.77008607E+00
  7    7    7      F    9   --   1.07004920E+02  1.03370536E+01  1.31638293E+00  7.79485606E+00
  8    8    8      F    9   --   1.07651621E+02  9.81110948E+00  8.48783648E-01  7.81034445E+00
  9    9    9      F    9   --   1.07064777E+02  1.00840801E+01 -1.30721979E-01  7.79363098E+00
  10   10   10     F    9   --   1.12170093E+02  9.90642397E+00  1.88612526E-01  7.78252823E+00
  11   11   11     F    9   --   1.10434012E+02  9.68611650E+00 -1.75179972E+00  7.77108584E+00
  12   12   12     F    9   --   1.04949260E+02  9.85459648E+00  9.50384742E-01  7.78274874E+00
  13   13   13     F    9   --   1.04232815E+02  9.70069228E+00 -2.31669892E-02  7.80698575E+00
  14   14   14     F    9   --   1.06585040E+02  9.83431187E+00 -2.66539288E-01  7.79276879E+00
  15   15   15     F    9   --   1.11655802E+02  9.79495116E+00  5.82949876E-01  7.77849851E+00
  16   16   16     F    9   --   1.03516855E+02  9.79424637E+00  4.93384785E-01  7.77981614E+00
  17   17   17     F    9   --   1.06925385E+02  9.72229070E+00  1.45587898E-01  7.79332252E+00
  18   18   18     F    9   --   1.10962412E+02  9.66801305E+00 -5.83658087E-01  7.77417746E+00
  19   19   19     K    19  --   1.35408211E+02  1.85431955E+01  1.86995251E+00  8.09833515E+00
  20   20   20     K    19  --   1.35499188E+02  1.74311910E+01 -7.74050262E-01  8.09803422E+00
  21   21   21     Rb   37  --   1.65121629E+02  3.69778114E+01 -9.98330996E-01  8.08554754E+00
  22   22   22     Rb   37  --   1.65406394E+02  3.47221283E+01 -1.10138063E+00  8.08549594E+00
  23   23   23     Ag   47  --   1.54690232E+02  4.47676353E+01  7.08060205E+00  1.86795315E+01
  24   24   24     Ag   47  --   1.54216375E+02  4.49396023E+01  3.77681585E+00  1.86796765E+01
  25   25   25     Sn   50  --   1.24601350E+02  4.70111640E+01  3.79987802E-01  1.22711257E+01
  26   26   26     Sn   50  --   1.25148978E+02  4.60877617E+01 -2.77694408E+00  1.22739169E+01
  27   27   27     Sn   50  --   1.68572970E+02  4.62100790E+01 -2.37565909E+00  1.25064697E+01
  28   28   28     Sn   50  --   1.24558878E+02  4.60672084E+01  8.44603660E-01  1.22666349E+01
  29   29   29     Sn   50  --   1.25583846E+02  4.57810829E+01 -1.58038701E+00  1.22696796E+01
  30   30   30     Sn   50  --   1.68609065E+02  4.76113781E+01 -6.17707624E+00  1.25074318E+01
  31    --   --    ??   --  --   1.44593333E-01  2.65694802E-04  3.98557568E-02  2.65524257E-04
  32    --   --    ??   --  --   1.40910426E-01  2.48714023E-04 -2.02968626E-01  2.48526358E-04
  33    --   --    ??   --  --   1.84023286E-01  2.64611139E-04  1.33091772E-01  2.64524075E-04
  34    --   --    ??   --  --   2.64301418E-01  3.19395434E-04  4.07377898E-02  3.19359475E-04
  35    --   --    ??   --  --   8.98869530E-02  9.87104767E-05  1.06556415E-01  9.86740530E-05
  36    --   --    ??   --  --   1.53212802E-01  1.86533984E-04 -7.62597845E-02  1.86464521E-04
------------------------------------------------------------------------------------------------
  Sum                            3.68483149E+03  6.52859153E+02  1.39505074E-12  2.84000001E+02
```

critic2 took 5.2 s, reading the grids included, with 16 threads (AMD EPYC).

Then they were found with those settings in the hybrid HSE06.

```
       N       E                     dE             d eps       ncg     rms          rms(c)
DAV:   1    -0.168715558326E+03   -0.16872E+03   -0.56534E+00  2204   0.121E+01    0.437E+00
DAV:   2    -0.168793714973E+03   -0.78157E-01   -0.50236E-01  2496   0.659E+00    0.534E+00
DAV:   3    -0.168802655849E+03   -0.89409E-02   -0.60871E-02  2068   0.190E+00    0.435E+00
DAV:   4    -0.168805942219E+03   -0.32864E-02   -0.20211E-02  1848   0.128E+00    0.408E+00
DAV:   5    -0.168807514819E+03   -0.15726E-02   -0.70721E-03  1012   0.688E-01    0.325E+00
DAV:   6    -0.168808360132E+03   -0.84531E-03   -0.39395E-03   880   0.625E-01    0.276E+00
DAV:   7    -0.168808859627E+03   -0.49949E-03   -0.27168E-03   832   0.552E-01    0.216E+00
DAV:   8    -0.168809175276E+03   -0.31565E-03   -0.19090E-03   780   0.550E-01    0.177E+00
DAV:   9    -0.168809422623E+03   -0.24735E-03   -0.18097E-03   804   0.531E-01    0.138E+00
DAV:  10    -0.168809581475E+03   -0.15885E-03   -0.10701E-03   744   0.495E-01    0.111E+00
DAV:  11    -0.168809687742E+03   -0.10627E-03   -0.79912E-04   712   0.481E-01    0.848E-01
DAV:  12    -0.168809770066E+03   -0.82324E-04   -0.64165E-04   696   0.425E-01    0.652E-01
DAV:  13    -0.168809836513E+03   -0.66447E-04   -0.54620E-04   684   0.430E-01    0.496E-01
DAV:  14    -0.168809891244E+03   -0.54731E-04   -0.44580E-04   660   0.378E-01
   1 F= -.16880989E+03 E0= -.16880989E+03  d E =-.122818E-25
```

```
* Integrated atomic properties
# Integrable properties 1 to 4
# Id   cp   ncp   Name  Z   mult     Volume            Pop             Lap          electrons
  1    1    1      F    9   --   1.07403128E+02  9.82157074E+00  7.96424802E-01  7.81915374E+00
  2    2    2      F    9   --   1.04289042E+02  9.75037477E+00  6.40390252E-01  7.81619333E+00
  3    3    3      F    9   --   1.08328609E+02  9.76812575E+00 -2.07439781E-01  7.78598997E+00
  4    4    4      F    9   --   1.08551387E+02  9.77969367E+00 -1.86130296E-01  7.78337830E+00
  5    5    5      F    9   --   1.07691258E+02  9.74997048E+00 -2.30072504E-01  7.77813342E+00
  6    6    6      F    9   --   1.07698608E+02  9.68907521E+00 -6.90609509E-01  7.77598301E+00
  7    7    7      F    9   --   1.07498746E+02  1.03490474E+01  1.39418044E+00  7.80703317E+00
  8    8    8      F    9   --   1.07938209E+02  9.82131866E+00  1.05670374E+00  7.82027035E+00
  9    9    9      F    9   --   1.07556507E+02  1.00961298E+01 -7.61668801E-02  7.80577511E+00
  10   10   10     F    9   --   1.12206410E+02  9.91234300E+00  2.67952788E-01  7.78805933E+00
  11   11   11     F    9   --   1.10471998E+02  9.69259153E+00 -1.78917793E+00  7.77710853E+00
  12   12   12     F    9   --   1.05448138E+02  9.86688733E+00  8.37181093E-01  7.79519290E+00
  13   13   13     F    9   --   1.04497760E+02  9.71078892E+00  1.05364366E-01  7.81677432E+00
  14   14   14     F    9   --   1.07088435E+02  9.84647331E+00 -3.39784619E-01  7.80494041E+00
  15   15   15     F    9   --   1.11702455E+02  9.80113652E+00  6.34436875E-01  7.78426824E+00
  16   16   16     F    9   --   1.04001869E+02  9.80665793E+00  5.62017142E-01  7.79233950E+00
  17   17   17     F    9   --   1.07431090E+02  9.73442623E+00 -6.05802642E-02  7.80542525E+00
  18   18   18     F    9   --   1.10990140E+02  9.67434307E+00 -5.81183435E-01  7.78005923E+00
  19   19   19     K    19  --   1.35568896E+02  1.85386100E+01  1.69171466E+00  8.09376978E+00
  20   20   20     K    19  --   1.35686101E+02  1.74265159E+01 -7.09005226E-01  8.09349284E+00
  21   21   21     Rb   37  --   1.65100852E+02  3.69725508E+01 -1.28272024E+00  8.08007476E+00
  22   22   22     Rb   37  --   1.65378994E+02  3.47168174E+01 -1.10424196E+00  8.07999687E+00
  23   23   23     Ag   47  --   1.53995836E+02  4.47600200E+01  6.79995132E+00  1.86722478E+01
  24   24   24     Ag   47  --   1.53548992E+02  4.49322994E+01  3.55846052E+00  1.86726454E+01
  25   25   25     Sn   50  --   1.24014672E+02  4.69903830E+01  4.02518057E-01  1.22508263E+01
  26   26   26     Sn   50  --   1.24560928E+02  4.60670449E+01 -2.69298977E+00  1.22536905E+01
  27   27   27     Sn   50  --   1.68167040E+02  4.61869994E+01 -2.22227098E+00  1.24844425E+01
  28   28   28     Sn   50  --   1.23986103E+02  4.60467561E+01  9.34879260E-01  1.22467135E+01
  29   29   29     Sn   50  --   1.24959370E+02  4.57603260E+01 -1.54612896E+00  1.22494804E+01
  30   30   30     Sn   50  --   1.68195413E+02  4.75883099E+01 -5.91307422E+00  1.24853852E+01
  31    --   --    ??   --  --   1.43725275E-01  2.34006000E-04  5.96027854E-02  2.36328901E-04
  32    --   --    ??   --  --   1.41669837E-01  2.21424201E-04 -1.53536040E-01  2.23616558E-04
  33    --   --    ??   --  --   1.78368032E-01  2.37831179E-04  1.06948685E-01  2.38178980E-04
  34    --   --    ??   --  --   2.58917985E-01  2.88053150E-04  1.41079211E-02  2.88574838E-04
  35    --   --    ??   --  --   1.51826030E-01  1.70474811E-04 -7.77220942E-02  1.70745713E-04
------------------------------------------------------------------------------------------------
  Sum                            3.68483149E+03  6.52858739E+02 -3.49989482E-12  2.84000001E+02
```

The error bar is the root of the sum of the squares of the two changes in each element's mean. It covers the settings and the choice between these two functionals, and not the choice of how to divide space.

| Element | First run (e) | Lighter settings (e) | HSE06 (e) | ± |
| --- | --- | --- | --- | --- |
| Rb | +0.915 | +0.915 | +0.920 | 0.006 |
| K | +0.904 | +0.902 | +0.906 | 0.005 |
| Ag | +0.323 | +0.320 | +0.328 | 0.008 |
| Sn | +1.651 | +1.651 | +1.672 | 0.021 |
| F | -0.788 | -0.788 | -0.796 | 0.009 |

Hirshfeld's rule divides space otherwise. It shares the density at each point among the atoms in proportion to their free, neutral densities, and usually gives smaller charges. Here it was applied to the smooth valence density of the first run.

```
* Integrated atomic properties
# Integrable properties 1 to 4
# Id   cp   ncp   Name  Z   mult     Volume            Pop             Lap          electrons
  1    1    1      F    9   --   6.53926873E+01  9.21022823E+00 -2.34164320E+00  7.23027610E+00
  2    2    2      F    9   --   6.42741364E+01  9.17622565E+00 -2.35274101E+00  7.22432463E+00
  3    3    3      F    9   --   6.89974945E+01  9.20279747E+00 -2.08768274E+00  7.25465540E+00
  4    4    4      F    9   --   6.91213789E+01  9.19706194E+00 -2.08663285E+00  7.25434950E+00
  5    5    5      F    9   --   6.94066302E+01  9.30669881E+00 -2.07586129E+00  7.25007975E+00
  6    6    6      F    9   --   6.93961757E+01  9.39910602E+00 -2.08607235E+00  7.24989319E+00
  7    7    7      F    9   --   6.90512426E+01  9.32295524E+00 -2.06132331E+00  7.26493818E+00
  8    8    8      F    9   --   6.53951867E+01  9.17402219E+00 -2.34229597E+00  7.23013479E+00
  9    9    9      F    9   --   6.90767714E+01  9.24065175E+00 -2.05566931E+00  7.26475300E+00
  10   10   10     F    9   --   7.01601197E+01  9.23644877E+00 -2.08873752E+00  7.25485776E+00
  11   11   11     F    9   --   7.03645442E+01  9.19719149E+00 -2.06619843E+00  7.25090540E+00
  12   12   12     F    9   --   6.64589357E+01  9.21540403E+00 -2.09635588E+00  7.24842607E+00
  13   13   13     F    9   --   6.43162571E+01  9.21392404E+00 -2.35094113E+00  7.22532589E+00
  14   14   14     F    9   --   6.89321277E+01  9.21684645E+00 -2.05802180E+00  7.26427293E+00
  15   15   15     F    9   --   7.01599275E+01  9.31071865E+00 -2.09775470E+00  7.25463517E+00
  16   16   16     F    9   --   6.62867868E+01  9.27664214E+00 -2.10618169E+00  7.24789520E+00
  17   17   17     F    9   --   6.91890151E+01  9.19709114E+00 -2.04999605E+00  7.26510620E+00
  18   18   18     F    9   --   7.03709085E+01  9.20478467E+00 -2.06652654E+00  7.25099041E+00
  19   19   19     K    19  --   2.09619437E+02  1.87098775E+01  2.64391219E+00  8.70963505E+00
  20   20   20     K    19  --   2.10008761E+02  1.82736885E+01  2.64419030E+00  8.70945109E+00
  21   21   21     Rb   37  --   2.34479094E+02  3.52422730E+01  2.83100264E+00  8.70475342E+00
  22   22   22     Rb   37  --   2.34748376E+02  3.52167694E+01  2.82623749E+00  8.70443288E+00
  23   23   23     Ag   47  --   1.61470578E+02  4.52945540E+01  1.93739709E-01  1.87763867E+01
  24   24   24     Ag   47  --   1.61409010E+02  4.74690353E+01  1.82062526E-01  1.87767791E+01
  25   25   25     Sn   50  --   1.98888497E+02  4.86954445E+01  4.81633714E+00  1.35038301E+01
  26   26   26     Sn   50  --   1.99379620E+02  4.83183025E+01  4.79563642E+00  1.35034290E+01
  27   27   27     Sn   50  --   2.23664008E+02  4.79014751E+01  3.96783487E+00  1.35610116E+01
  28   28   28     Sn   50  --   2.00569665E+02  4.83440257E+01  4.79771336E+00  1.35022216E+01
  29   29   29     Sn   50  --   2.01001396E+02  4.93762064E+01  4.80077713E+00  1.35017331E+01
  30   30   30     Sn   50  --   2.23242725E+02  4.79003676E+01  3.97119200E+00  1.35605147E+01
------------------------------------------------------------------------------------------------
  Sum                            3.68483149E+03  6.57040818E+02 -5.57682345E-10  2.83999998E+02
```

critic2 took 23.0 s, reading the grids included, with 16 threads (AMD EPYC).

| Element | Valence | Mean N | Hirshfeld charge (e) | Bader charge (e) |
| --- | --- | --- | --- | --- |
| Rb | 9 | 8.705 | +0.295 | +0.915 |
| K | 9 | 8.710 | +0.290 | +0.904 |
| Ag | 19 | 18.777 | +0.223 | +0.323 |
| Sn | 14 | 13.522 | +0.478 | +1.651 |
| F | 7 | 7.249 | -0.249 | -0.788 |

The nominal charges are oxidation states that were assumed with the composition, and not calculated, so they need not be this structure's. Against them the mean Bader charges are Rb +0.92 for +1 (92%), K +0.90 for +1 (90%), Ag +0.32 for +1 (32%), Sn +1.65 for +2 (83%) and F -0.79 for -1 (79%).

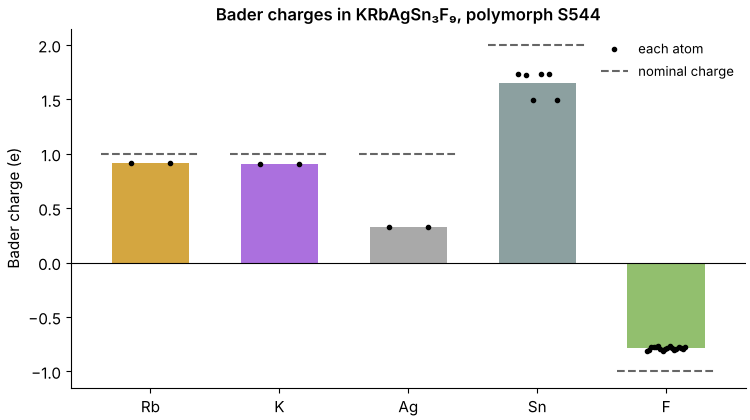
The Bader charge of each atom (dots) and each element's mean (bars), with the assumed nominal charges (dashed).

Neighbours are pairs with no third atom in the sphere that they span, and within 1.2 times either atom's nearest distance, with each distance scaled by the two covalent radii. A contact with under a fifth of the density of the densest one between the same elements is left out, as is one whose line dips twice. Along each pair's straight line the density of all electrons was interpolated, and its least value found. That lies close to the bond critical point of an unbent bond. It is low where closed shells touch, and higher where electrons are shared. Its place divides the distance into two radii.

| Pair | Distance (Å) | In the cell | Least density (e/Å³) | First radius (Å) | Second radius (Å) |
| --- | --- | --- | --- | --- | --- |
| Sn4–F11 | 1.993 | 1 | 0.703 | 1.04 | 0.96 |
| Sn5–F18 | 1.994 | 1 | 0.703 | 1.04 | 0.96 |
| Sn1–F6 | 1.995 | 1 | 0.701 | 1.04 | 0.96 |
| Sn2–F5 | 1.995 | 1 | 0.700 | 1.04 | 0.96 |
| Sn5–F15 | 2.002 | 1 | 0.687 | 1.04 | 0.96 |
| Sn4–F10 | 2.003 | 1 | 0.686 | 1.04 | 0.96 |
| Sn1–F3 | 2.004 | 1 | 0.683 | 1.04 | 0.96 |
| Sn2–F4 | 2.004 | 1 | 0.684 | 1.04 | 0.96 |
| Sn6–F17 | 2.046 | 1 | 0.620 | 1.06 | 0.98 |
| Sn3–F9 | 2.047 | 1 | 0.620 | 1.06 | 0.98 |
| Sn3–F7 | 2.047 | 1 | 0.619 | 1.06 | 0.98 |
| Sn6–F14 | 2.047 | 1 | 0.619 | 1.06 | 0.98 |
| Sn6–F16 | 2.048 | 1 | 0.614 | 1.06 | 0.98 |
| Sn3–F12 | 2.050 | 1 | 0.613 | 1.07 | 0.98 |
| Sn1–F2 | 2.189 | 1 | 0.428 | 1.12 | 1.07 |
| Sn2–F13 | 2.191 | 1 | 0.427 | 1.14 | 1.05 |
| Sn4–F2 | 2.193 | 1 | 0.425 | 1.14 | 1.05 |
| Sn4–F8 | 2.195 | 1 | 0.424 | 1.14 | 1.05 |
| Sn5–F13 | 2.195 | 1 | 0.423 | 1.14 | 1.05 |
| Sn5–F1 | 2.198 | 1 | 0.421 | 1.14 | 1.06 |
| Sn1–F8 | 2.200 | 1 | 0.419 | 1.14 | 1.06 |
| Sn2–F1 | 2.203 | 1 | 0.416 | 1.15 | 1.06 |
| Ag2–Sn1 | 2.652 | 1 | 0.388 | 1.30 | 1.35 |
| Ag2–Sn5 | 2.652 | 1 | 0.388 | 1.30 | 1.35 |
| Ag1–Sn4 | 2.653 | 1 | 0.388 | 1.30 | 1.35 |
| Ag1–Sn2 | 2.654 | 1 | 0.386 | 1.30 | 1.35 |
| K2–F4 | 2.568 | 1 | 0.137 | 1.34 | 1.23 |
| K1–F3 | 2.570 | 1 | 0.137 | 1.34 | 1.23 |
| K2–F15 | 2.571 | 1 | 0.136 | 1.34 | 1.23 |
| K1–F10 | 2.574 | 1 | 0.136 | 1.34 | 1.24 |
| K2–F18 | 2.592 | 1 | 0.129 | 1.35 | 1.24 |
| K1–F11 | 2.593 | 1 | 0.129 | 1.35 | 1.24 |
| K1–F6 | 2.602 | 1 | 0.126 | 1.35 | 1.25 |
| K2–F5 | 2.602 | 1 | 0.126 | 1.35 | 1.25 |
| K2–F3 | 2.646 | 1 | 0.115 | 1.38 | 1.27 |
| K1–F4 | 2.650 | 1 | 0.114 | 1.38 | 1.27 |
| K2–F6 | 2.776 | 1 | 0.085 | 1.44 | 1.33 |
| K1–F5 | 2.784 | 1 | 0.083 | 1.45 | 1.34 |
| Rb2–F18 | 2.846 | 1 | 0.096 | 1.54 | 1.31 |
| Rb1–F15 | 2.850 | 1 | 0.096 | 1.54 | 1.31 |
| Rb1–F11 | 2.857 | 1 | 0.094 | 1.54 | 1.31 |
| Rb2–F10 | 2.857 | 1 | 0.094 | 1.54 | 1.31 |
| Rb2–F5 | 2.860 | 1 | 0.093 | 1.54 | 1.32 |
| Rb1–F6 | 2.871 | 1 | 0.091 | 1.55 | 1.32 |
| Rb1–F3 | 2.879 | 1 | 0.090 | 1.55 | 1.32 |
| Rb1–F10 | 2.884 | 1 | 0.089 | 1.56 | 1.33 |
| Rb2–F4 | 2.891 | 1 | 0.088 | 1.56 | 1.33 |
| Rb2–F15 | 2.895 | 1 | 0.087 | 1.56 | 1.33 |
| Rb2–F1 | 2.907 | 1 | 0.085 | 1.57 | 1.34 |
| Rb1–F8 | 2.917 | 1 | 0.083 | 1.58 | 1.34 |
| Rb1–F2 | 2.931 | 1 | 0.080 | 1.58 | 1.35 |
| Rb2–F13 | 2.934 | 1 | 0.079 | 1.58 | 1.35 |
| Rb1–F7 | 3.003 | 1 | 0.068 | 1.62 | 1.38 |
| Rb2–F11 | 3.004 | 1 | 0.068 | 1.62 | 1.38 |
| Rb1–F9 | 3.005 | 1 | 0.068 | 1.62 | 1.38 |
| Rb2–F17 | 3.009 | 1 | 0.068 | 1.62 | 1.38 |
| Rb1–F18 | 3.011 | 1 | 0.067 | 1.63 | 1.39 |
| Rb2–F14 | 3.015 | 1 | 0.067 | 1.63 | 1.39 |

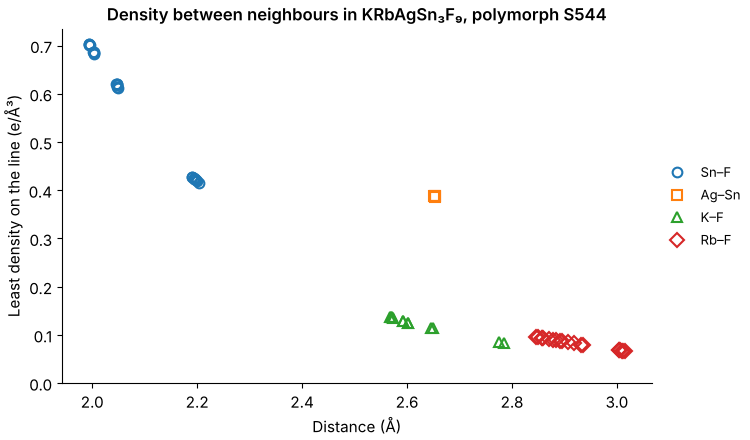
The least electron density on the straight line between each pair of neighbours, against their distance.

This is the density in e/Å³ along the densest contact of each pair of elements, against the share of the way from the first atom to the second.

| Share | Sn–F, 1.99 Å | Ag–Sn, 2.65 Å | K–F, 2.57 Å | Rb–F, 2.85 Å |
| --- | --- | --- | --- | --- |
| 0.15 | 34.6 | 17 | 5.28 | 9.59 |
| 0.20 | 22.5 | 9.52 | 3.7 | 3.28 |
| 0.25 | 12.7 | 4.26 | 2.42 | 1.95 |
| 0.30 | 6.19 | 1.87 | 1.37 | 1.14 |
| 0.35 | 2.94 | 0.91 | 0.722 | 0.624 |
| 0.40 | 1.49 | 0.538 | 0.376 | 0.328 |
| 0.45 | 0.901 | 0.409 | 0.207 | 0.177 |
| 0.50 | 0.713 | 0.39 | 0.143 | 0.11 |
| 0.55 | 0.744 | 0.437 | 0.148 | 0.0971 |
| 0.60 | 0.959 | 0.56 | 0.221 | 0.135 |
| 0.65 | 1.41 | 0.841 | 0.395 | 0.243 |
| 0.70 | 2.21 | 1.59 | 0.774 | 0.492 |
| 0.75 | 3.6 | 3.79 | 1.59 | 1.08 |
| 0.80 | 5.86 | 10.1 | 3.27 | 2.4 |
| 0.85 | 9.09 | 22.6 | 6.52 | 5.29 |

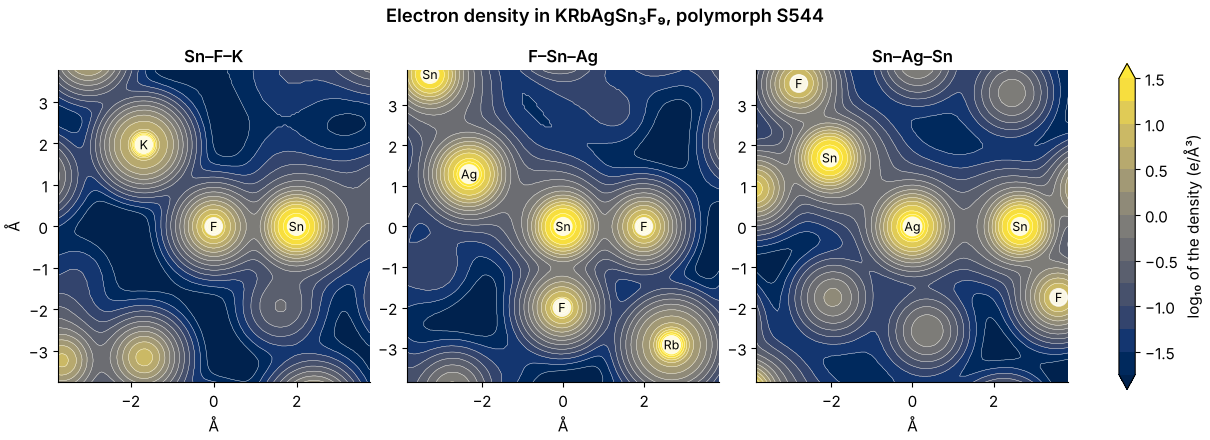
The density of all electrons in planes through Sn–F–K, F–Sn–Ag and Sn–Ag–Sn, with contours a quarter of a decade apart. Atoms within 0.35 Å of a plane are labelled.

The electron localisation function, ELF, is near 1 where electrons pair, 0.5 in a uniform gas, and near 0 between closed shells. It was found from the smooth valence orbitals on a grid of 48×48×70 points, so it is only qualitative near a nucleus, and means nothing inside the cores. These are its values along the same lines.

| Share | Sn–F | Ag–Sn | K–F | Rb–F |
| --- | --- | --- | --- | --- |
| 0.25 | 0.03 | 0.56 | 0.87 | 0.89 |
| 0.30 | 0.08 | 0.42 | 0.86 | 0.88 |
| 0.35 | 0.15 | 0.27 | 0.78 | 0.83 |
| 0.40 | 0.20 | 0.19 | 0.52 | 0.65 |
| 0.45 | 0.21 | 0.23 | 0.15 | 0.27 |
| 0.50 | 0.23 | 0.36 | 0.04 | 0.05 |
| 0.55 | 0.33 | 0.47 | 0.04 | 0.03 |
| 0.60 | 0.54 | 0.50 | 0.23 | 0.12 |
| 0.65 | 0.73 | 0.47 | 0.55 | 0.41 |
| 0.70 | 0.80 | 0.39 | 0.77 | 0.70 |
| 0.75 | 0.80 | 0.23 | 0.83 | 0.82 |

| Pair | Mean ELF where the density is least |
| --- | --- |
| Sn–F | 0.20 |
| Ag–Sn | 0.33 |
| K–F | 0.03 |
| Rb–F | 0.02 |

Its maxima above 0.6 that lie over 0.45 Å from every nucleus mark bonding pairs, lone pairs, or the closed outer shell of an anion or a cation. One this close to a heavy atom can lie inside its core. In a void with almost no density the function is unreliable. Those over 0.5 Å beyond the nearest atom's covalent radius aren't listed. This is the highest beside each site.

| Nearest site | ELF | Fractional position | Distance (Å) | Next nearest | Its distance (Å) |
| --- | --- | --- | --- | --- | --- |
| Rb1 | 0.90 | 0.104 0.625 0.086 | 0.77 | F10 | 2.38 |
| Rb2 | 0.90 | 0.438 0.854 0.914 | 0.77 | F18 | 2.32 |
| K2 | 0.88 | 0.958 0.333 0.943 | 0.68 | F15 | 2.24 |
| K1 | 0.88 | 0.583 0.146 0.057 | 0.68 | F3 | 2.32 |
| F2 | 0.85 | 0.833 0.458 0.186 | 0.56 | Sn4 | 2.38 |
| F8 | 0.85 | 0.250 0.896 0.157 | 0.56 | Sn1 | 2.36 |
| F6 | 0.85 | 0.146 0.333 0.143 | 0.55 | Sn1 | 2.27 |
| F13 | 0.85 | 0.333 0.646 0.814 | 0.54 | Sn5 | 2.37 |
| F18 | 0.85 | 0.062 0.000 0.886 | 0.56 | K2 | 2.13 |
| F16 | 0.85 | 0.604 0.146 0.357 | 0.57 | Sn6 | 2.35 |
| F5 | 0.85 | 0.729 0.333 0.886 | 0.56 | K2 | 2.13 |
| F11 | 0.85 | 0.688 0.771 0.114 | 0.56 | Sn4 | 2.27 |
| F12 | 0.85 | 0.125 0.479 0.643 | 0.55 | Sn3 | 2.30 |
| F3 | 0.85 | 0.812 0.146 0.114 | 0.56 | K1 | 2.10 |
| F17 | 0.85 | 0.375 0.042 0.671 | 0.55 | Sn6 | 2.35 |
| F1 | 0.85 | 0.771 0.062 0.843 | 0.53 | Sn5 | 2.33 |
| F14 | 0.85 | 0.667 0.750 0.671 | 0.54 | Sn6 | 2.35 |
| F15 | 0.85 | 0.000 0.583 0.900 | 0.56 | K2 | 2.18 |
| F9 | 0.85 | 0.896 0.708 0.343 | 0.55 | Sn3 | 2.28 |
| F7 | 0.85 | 0.167 0.438 0.343 | 0.54 | Sn3 | 2.28 |
| F10 | 0.85 | 0.458 0.458 0.129 | 0.56 | K1 | 2.04 |
| F4 | 0.85 | 0.312 0.250 0.886 | 0.52 | K2 | 2.09 |
| Sn3 | 0.81 | 0.896 0.292 0.629 | 1.46 | F1 | 2.55 |
| Sn6 | 0.81 | 0.396 0.917 0.371 | 1.51 | F8 | 2.46 |
| Sn5 | 0.67 | 0.083 0.979 0.629 | 1.45 | Ag2 | 2.12 |
| Sn1 | 0.67 | 0.083 0.083 0.386 | 1.43 | Ag2 | 2.01 |
| Sn4 | 0.67 | 0.562 0.604 0.386 | 1.47 | Ag1 | 1.99 |
| Sn2 | 0.66 | 0.583 0.479 0.629 | 1.41 | Ag1 | 2.15 |
| Ag2 | 0.63 | 0.000 0.833 0.514 | 0.53 | F12 | 2.05 |
| Ag1 | 0.62 | 0.375 0.438 0.514 | 0.54 | F12 | 2.03 |

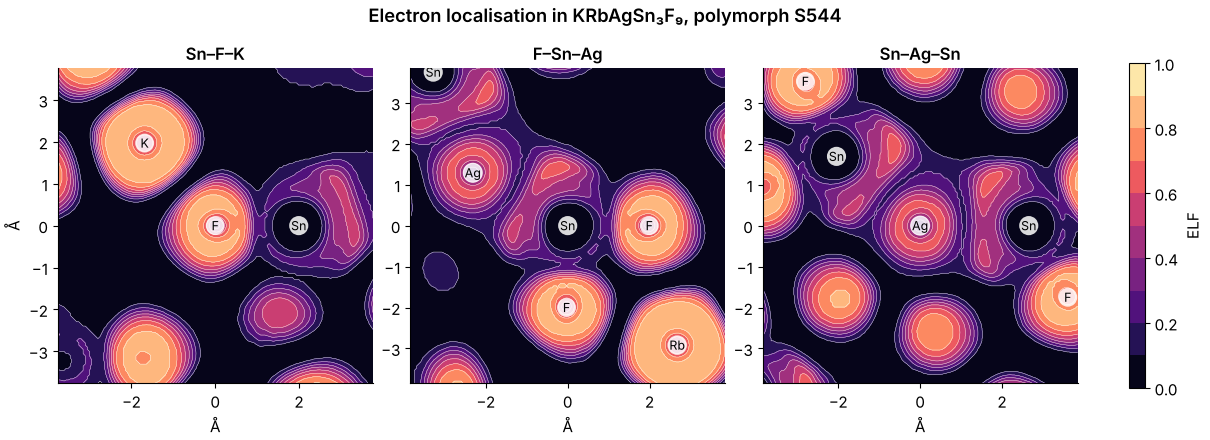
The electron localisation function of the valence electrons in planes through Sn–F–K, F–Sn–Ag and Sn–Ag–Sn. Atoms within 0.35 Å of a plane are labelled, and values inside their cores mean nothing. Any specks or ragged edges where the density is low are numerical noise.

VASP averages an electron's electrostatic energy in the smooth density over a small sphere round each nucleus. Between atoms of one element, a lower energy tends to bind the core electrons more tightly. It isn't a core level, which also feels exchange and correlation, and the true shape of the atom's own shells inside its sphere. So calculated core levels can split by more or less. These are VASP's values in eV, with the atoms in order of atomic number.

```
 average (electrostatic) potential at core
       1-120.1769       2-120.2807       3-120.1102       4-120.1122       5-120.1237
       6-120.1177       7-119.9274       8-120.1773       9-119.9245      10-120.0820
      11-120.1056      12-120.2148      13-120.2713      14-119.9432      15-120.0893
      16-120.2261      17-119.9263      18-120.1124      19 -82.8621      20 -82.8602
      21 -57.4733      22 -57.4804      23 -96.6441      24 -96.6474      25 -83.8568
      26 -83.8628      27 -83.6491      28 -83.8418      29 -83.8472      30 -83.6481
```

| Site | Energy at the core (eV) | Below the element's mean (eV) | Madelung potential of the Bader charges (V) | Of the nominal charges (V) |
| --- | --- | --- | --- | --- |
| K1 | -82.862 | 0.00 | -11.49 | -15.35 |
| K2 | -82.860 | 0.00 | -11.48 | -15.34 |
| Rb1 | -57.473 | 0.00 | -11.15 | -14.58 |
| Rb2 | -57.480 | 0.00 | -11.13 | -14.55 |
| Ag1 | -96.644 | 0.00 | +1.08 | -0.38 |
| Ag2 | -96.647 | 0.00 | +1.09 | -0.38 |
| Sn1 | -83.857 | +0.07 | -15.33 | -17.72 |
| Sn2 | -83.863 | +0.08 | -15.28 | -17.68 |
| Sn3 | -83.649 | -0.14 | -11.06 | -12.66 |
| Sn4 | -83.842 | +0.06 | -15.43 | -17.85 |
| Sn5 | -83.847 | +0.06 | -15.40 | -17.82 |
| Sn6 | -83.648 | -0.14 | -11.07 | -12.70 |
| F1 | -120.177 | +0.07 | +8.12 | +8.96 |
| F2 | -120.281 | +0.17 | +7.95 | +8.87 |
| F3 | -120.110 | 0.00 | +5.60 | +5.15 |
| F4 | -120.112 | +0.01 | +5.58 | +5.16 |
| F5 | -120.124 | +0.02 | +5.74 | +5.46 |
| F6 | -120.118 | +0.01 | +5.71 | +5.42 |
| F7 | -119.927 | -0.18 | +8.71 | +12.82 |
| F8 | -120.177 | +0.07 | +8.18 | +9.05 |
| F9 | -119.924 | -0.18 | +8.69 | +12.82 |
| F10 | -120.082 | -0.02 | +5.51 | +5.01 |
| F11 | -120.106 | 0.00 | +5.74 | +5.44 |
| F12 | -120.215 | +0.11 | +9.02 | +14.32 |
| F13 | -120.271 | +0.16 | +7.97 | +8.96 |
| F14 | -119.943 | -0.16 | +8.72 | +12.89 |
| F15 | -120.089 | -0.02 | +5.50 | +5.04 |
| F16 | -120.226 | +0.12 | +9.01 | +14.29 |
| F17 | -119.926 | -0.18 | +8.69 | +12.86 |
| F18 | -120.112 | +0.01 | +5.77 | +5.48 |

The Madelung potentials are Ewald sums over point charges at the other nuclei. A higher one binds electrons more tightly, but it leaves out the atom's own charge and the shapes of its neighbours, so it need not follow small shifts. Their energy, E = ½ Σ qV, is -4.71 eV per atom with the Bader charges and -6.86 with the nominal ones.

## Powder patterns and thermal motion of polymorph S544

DFT here is VASP in r²SCAN+rVV10.

The phonons here are calculated in the learned interatomic potential that was used for the structure search.

A powder pattern is how a laboratory would recognise the phase. The lines' places follow from the cell by Bragg's law, λ = 2d sin θ, and their strengths from the structure factor F = Σ f·exp(−2π² g·U·g)·exp(2πi g·r), summed over the atoms. Here g is the reciprocal vector of length 1/d, r an atom's place, U its tensor of mean square displacements, and f its scattering strength. For X-rays f starts at the atomic number and falls with sin θ/λ, and for neutrons it's a fixed length, which doesn't grow with the atomic number. Both come from standard tables for neutral, natural atoms. The wavelength is set to λ = 1.5406 Å (copper Kα₁) throughout.

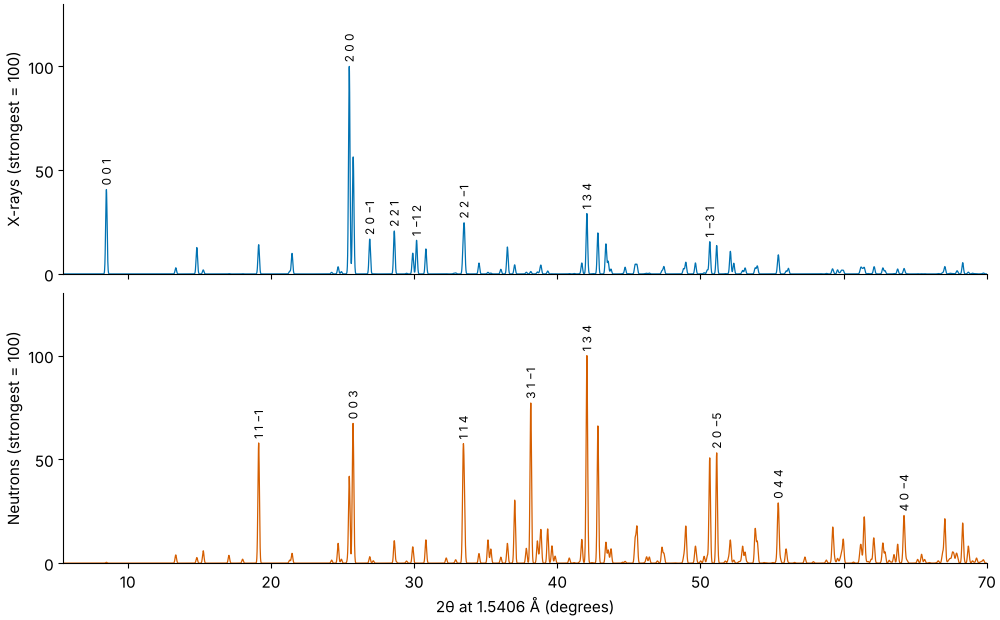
The calculated powder pattern of S544, for X-rays (top) and neutrons (bottom). Lines are given a full width of 0.12°, and some strong peaks are labelled, in the conventional cell of S544, by the reflection that adds the most at their top.

### Polymorph S544

DFT's static cell, in P1, has a = 7.526, b = 7.528 and c = 11.041 Å, with α = 70.1°, β = 82.8° and γ = 68.2°. No thermal expansion could be calculated for it, so that cell is used, and a warm sample's lines would shift.

#### Thermal motion

An atom of mass m has U = Σ E·e·e*/(m·ω²), averaged over the mesh's wave vectors and summed over the branches, where E is a mode's energy with its zero-point part and e the atom's part of its eigenvector. These come from the learned potential's harmonic phonons, on a mesh of 10×10×6. A finite mesh misses a little of the longest waves' motion. At 300 K the distinct sites have the following, in Å², with B = 8π²U for the mean.

| Element and Wyckoff letter | x | y | z | Least U | Middle | Greatest | Mean U | B |
| --- | --- | --- | --- | --- | --- | --- | --- | --- |
| F a | 0.7473 | 0.0621 | 0.7995 | 0.0120 | 0.0331 | 0.0495 | 0.0315 | 2.49 |
| F a | 0.8032 | 0.4048 | 0.2218 | 0.0122 | 0.0280 | 0.0630 | 0.0344 | 2.71 |
| F a | 0.8865 | 0.0886 | 0.1223 | 0.0155 | 0.0254 | 0.0283 | 0.0231 | 1.82 |
| F a | 0.3855 | 0.2095 | 0.8836 | 0.0155 | 0.0256 | 0.0286 | 0.0232 | 1.83 |
| F a | 0.6582 | 0.3949 | 0.8694 | 0.0165 | 0.0234 | 0.0377 | 0.0259 | 2.04 |
| F a | 0.1586 | 0.2598 | 0.1364 | 0.0164 | 0.0235 | 0.0358 | 0.0252 | 1.99 |
| F a | 0.1767 | 0.3671 | 0.3820 | 0.0459 | 0.0561 | 0.1541 | 0.0853 | 6.74 |
| F a | 0.2470 | 0.8569 | 0.2099 | 0.0120 | 0.0333 | 0.0480 | 0.0311 | 2.46 |
| F a | 0.8459 | 0.7000 | 0.3828 | 0.0443 | 0.0563 | 0.1522 | 0.0843 | 6.65 |
| F a | 0.4355 | 0.5420 | 0.1173 | 0.0164 | 0.0263 | 0.0294 | 0.0240 | 1.90 |
| F a | 0.6151 | 0.8054 | 0.1339 | 0.0167 | 0.0234 | 0.0411 | 0.0271 | 2.14 |
| F a | 0.1097 | 0.5244 | 0.5920 | 0.0427 | 0.0575 | 0.2114 | 0.1039 | 8.20 |
| F a | 0.3038 | 0.6257 | 0.7812 | 0.0122 | 0.0281 | 0.0628 | 0.0344 | 2.71 |
| F a | 0.6787 | 0.7470 | 0.6226 | 0.0451 | 0.0555 | 0.1544 | 0.0850 | 6.71 |
| F a | 0.9377 | 0.6553 | 0.8886 | 0.0164 | 0.0265 | 0.0297 | 0.0242 | 1.91 |
| F a | 0.6080 | 0.1131 | 0.4115 | 0.0421 | 0.0597 | 0.2118 | 0.1046 | 8.26 |
| F a | 0.3478 | 0.0795 | 0.6218 | 0.0441 | 0.0575 | 0.1560 | 0.0858 | 6.78 |
| F a | 0.1170 | 0.9362 | 0.8716 | 0.0168 | 0.0239 | 0.0409 | 0.0272 | 2.15 |
| K a | 0.5238 | 0.1869 | 0.0997 | 0.0173 | 0.0192 | 0.0347 | 0.0237 | 1.87 |
| K a | 0.0236 | 0.2831 | 0.9068 | 0.0173 | 0.0193 | 0.0334 | 0.0233 | 1.84 |
| Rb a | 0.0234 | 0.6748 | 0.1269 | 0.0182 | 0.0201 | 0.0308 | 0.0230 | 1.82 |
| Rb a | 0.5239 | 0.7987 | 0.8787 | 0.0183 | 0.0202 | 0.0309 | 0.0231 | 1.83 |
| Ag a | 0.4487 | 0.4060 | 0.5010 | 0.0188 | 0.0886 | 0.1934 | 0.1003 | 7.92 |
| Ag a | 0.9466 | 0.9068 | 0.5049 | 0.0192 | 0.0822 | 0.1714 | 0.0909 | 7.18 |
| Sn a | 0.0181 | 0.1003 | 0.2648 | 0.0126 | 0.0192 | 0.0217 | 0.0178 | 1.41 |
| Sn a | 0.5189 | 0.3613 | 0.7412 | 0.0128 | 0.0192 | 0.0229 | 0.0183 | 1.44 |
| Sn a | 0.9583 | 0.4160 | 0.5112 | 0.0285 | 0.0471 | 0.0613 | 0.0456 | 3.60 |
| Sn a | 0.5180 | 0.6008 | 0.2605 | 0.0129 | 0.0190 | 0.0214 | 0.0178 | 1.40 |
| Sn a | 0.0175 | 0.8592 | 0.7455 | 0.0129 | 0.0192 | 0.0214 | 0.0178 | 1.41 |
| Sn a | 0.4587 | 0.9228 | 0.4940 | 0.0281 | 0.0463 | 0.0606 | 0.0450 | 3.56 |

| T (K) | Mean U of F | Mean U of K | Mean U of Rb | Mean U of Ag | Mean U of Sn |
| --- | --- | --- | --- | --- | --- |
| 0 | 0.0064 | 0.0039 | 0.0027 | 0.0044 | 0.0021 |
| 100 | 0.0178 | 0.0087 | 0.0081 | 0.0322 | 0.0093 |
| 200 | 0.0331 | 0.0160 | 0.0155 | 0.0638 | 0.0181 |
| 300 | 0.0489 | 0.0235 | 0.0231 | 0.0956 | 0.0271 |
| 400 | 0.0648 | 0.0312 | 0.0307 | 0.1274 | 0.0360 |
| 600 | 0.0968 | 0.0465 | 0.0459 | 0.1910 | 0.0539 |
| 900 | 0.1449 | 0.0697 | 0.0689 | 0.2864 | 0.0809 |

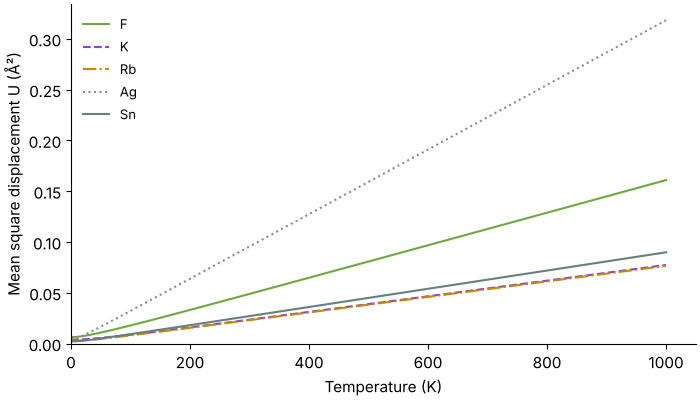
The harmonic mean square displacement along one direction in S544, averaged over directions and over each element's atoms. What remains at 0 K is zero-point motion.

#### The strongest X-ray line, worked through

For 2 0 0, d = 3.4933 Å, so 2θ = 25.48° and sin θ/λ = 0.1431 per Å. Each element's sum is over its atoms in the calculated cell of 30, and holds their phases and thermal factors.

| Element | f (electrons) | Sum, real part | Imaginary part |
| --- | --- | --- | --- |
| F | 7.67 | −3.739 | 0.820 |
| K | 15.45 | 1.859 | 0.571 |
| Rb | 31.97 | 1.852 | 0.567 |
| Ag | 41.56 | 1.337 | −1.033 |
| Sn | 43.73 | 5.403 | −0.040 |

Adding f times each sum gives |F| = 351.3 electrons. The line's strength is |F|² times the number of equivalent reflections, 2, times the Lorentz and polarisation factor (1 + cos²2θ)/(sin²θ·cos θ) = 38.3. Neutrons have the same form without the factor 1 + cos²2θ.

#### Lines

From 2θ = 3.1° to 70°, 290 distinct reflections reach 1% of the strongest for X-rays or for neutrons. These are the 150 strongest. Reflections that overlap are listed apart.

| h k l | d (Å) | 2θ (°) | Equivalents | X-ray F (electrons) | X-ray strength (strongest = 100) | Neutron F (fm) | Neutron strength (strongest = 100) |
| --- | --- | --- | --- | --- | --- | --- | --- |
| 0 0 1 | 10.3813 | 8.51 | 2 | 102.3 | 79.8 | 1.9 | 0.6 |
| 1 1 0 | 5.9716 | 14.82 | 2 | 71.1 | 12.6 | 6.1 | 2.1 |
| 1 1 1 | 5.9692 | 14.83 | 2 | 71.0 | 12.5 | 6.0 | 2.0 |
| 1 0 −1 | 5.7979 | 15.27 | 2 | 28.1 | 1.8 | 9.3 | 4.5 |
| 1 0 1 | 5.7945 | 15.28 | 2 | 29.1 | 2.0 | 9.2 | 4.5 |
| 0 0 2 | 5.1907 | 17.07 | 2 | 12.9 | 0.3 | 11.6 | 5.7 |
| 1 1 −1 | 4.6335 | 19.14 | 2 | 97.5 | 14.0 | 36.0 | 44.1 |
| 1 1 2 | 4.6302 | 19.15 | 2 | 97.5 | 14.0 | 36.1 | 44.2 |
| −1 1 1 | 4.1346 | 21.47 | 2 | 91.7 | 9.7 | 11.5 | 3.6 |
| 1 −1 0 | 4.1341 | 21.48 | 2 | 91.6 | 9.7 | 11.4 | 3.5 |
| −1 1 2 | 3.6028 | 24.69 | 2 | 62.2 | 3.4 | 18.6 | 7.1 |
| 1 −1 1 | 3.6018 | 24.70 | 2 | 63.1 | 3.4 | 18.8 | 7.3 |
| 0 2 1 | 3.4945 | 25.47 | 2 | 346.0 | 97.1 | 39.9 | 31.2 |
| 2 0 0 | 3.4933 | 25.48 | 2 | 351.3 | 100.0 | 40.6 | 32.2 |
| 0 0 3 | 3.4604 | 25.72 | 2 | 219.0 | 38.1 | 58.7 | 66.2 |
| 1 1 −2 | 3.4571 | 25.75 | 2 | 224.2 | 39.8 | 33.2 | 21.0 |
| 1 1 3 | 3.4548 | 25.77 | 2 | 223.1 | 39.4 | 32.8 | 20.5 |
| 0 2 0 | 3.3121 | 26.90 | 2 | 106.3 | 8.2 | 8.3 | 1.2 |
| 0 2 2 | 3.3117 | 26.90 | 2 | 106.5 | 8.2 | 8.4 | 1.2 |
| 2 0 −1 | 3.3115 | 26.90 | 2 | 108.0 | 8.4 | 8.0 | 1.1 |
| 2 0 1 | 3.3102 | 26.91 | 2 | 107.9 | 8.4 | 8.1 | 1.1 |
| 2 2 1 | 3.1168 | 28.62 | 2 | 253.3 | 40.6 | 32.3 | 16.4 |
| 2 2 0 | 2.9858 | 29.90 | 2 | 130.9 | 9.9 | 20.3 | 5.9 |
| 2 2 2 | 2.9846 | 29.91 | 2 | 131.2 | 9.9 | 20.5 | 6.1 |
| −1 1 3 | 2.9599 | 30.17 | 2 | 167.5 | 15.9 | 1.6 | 0.0 |
| 1 −1 2 | 2.9590 | 30.18 | 2 | 168.6 | 16.1 | 1.9 | 0.1 |
| 0 2 −1 | 2.8990 | 30.82 | 2 | 106.1 | 6.1 | 17.3 | 4.1 |
| 2 0 −2 | 2.8990 | 30.82 | 2 | 104.1 | 5.9 | 17.9 | 4.4 |
| 0 2 3 | 2.8986 | 30.82 | 2 | 106.6 | 6.1 | 17.5 | 4.2 |
| 2 0 2 | 2.8972 | 30.84 | 2 | 104.1 | 5.9 | 18.3 | 4.6 |
| 1 1 −3 | 2.6791 | 33.42 | 2 | 157.9 | 11.3 | 55.4 | 35.9 |
| 1 1 4 | 2.6776 | 33.44 | 2 | 159.7 | 11.6 | 56.3 | 37.0 |
| 2 2 −1 | 2.6730 | 33.50 | 2 | 212.0 | 20.3 | 41.6 | 20.2 |
| 2 2 3 | 2.6713 | 33.52 | 2 | 213.2 | 20.5 | 42.6 | 21.2 |
| 0 0 4 | 2.5953 | 34.53 | 2 | 156.2 | 10.3 | 25.2 | 7.0 |
| −2 1 2 | 2.5507 | 35.15 | 2 | 42.1 | 0.7 | 27.5 | 8.0 |
| 2 −1 1 | 2.5499 | 35.17 | 2 | 44.8 | 0.8 | 29.1 | 9.0 |
| 1 2 −2 | 2.5371 | 35.35 | 2 | 32.1 | 0.4 | 22.8 | 5.5 |
| 1 2 4 | 2.5358 | 35.37 | 2 | 32.2 | 0.4 | 21.8 | 5.0 |
| 2 0 −3 | 2.4592 | 36.51 | 2 | 133.6 | 6.7 | 19.4 | 3.7 |
| 0 2 −2 | 2.4591 | 36.51 | 2 | 130.1 | 6.3 | 19.2 | 3.7 |
| 0 2 4 | 2.4587 | 36.52 | 2 | 130.2 | 6.3 | 19.1 | 3.6 |
| 2 0 3 | 2.4576 | 36.53 | 2 | 132.7 | 6.6 | 19.1 | 3.6 |
| −1 2 3 | 2.4259 | 37.03 | 2 | 79.7 | 2.3 | 45.6 | 20.1 |
| 1 −2 1 | 2.4256 | 37.03 | 2 | 79.1 | 2.3 | 46.0 | 20.5 |
| 2 3 1 | 2.3759 | 37.84 | 2 | 48.3 | 0.8 | 23.9 | 5.3 |
| 2 3 2 | 2.3756 | 37.84 | 2 | 48.2 | 0.8 | 24.3 | 5.5 |
| 1 3 0 | 2.3577 | 38.14 | 2 | 42.9 | 0.6 | 56.8 | 29.6 |
| 3 1 −1 | 2.3572 | 38.15 | 2 | 40.4 | 0.6 | 57.1 | 29.9 |
| 1 3 3 | 2.3571 | 38.15 | 2 | 43.0 | 0.6 | 56.9 | 29.7 |
| 3 1 2 | 2.3561 | 38.17 | 2 | 40.5 | 0.6 | 56.9 | 29.6 |
| 3 2 0 | 2.3304 | 38.60 | 2 | 52.3 | 0.9 | 30.0 | 8.1 |
| 3 2 2 | 2.3296 | 38.62 | 2 | 53.9 | 1.0 | 30.2 | 8.2 |
| 2 1 −3 | 2.3218 | 38.75 | 2 | 46.0 | 0.7 | 19.8 | 3.5 |
| 2 2 −2 | 2.3167 | 38.84 | 2 | 114.2 | 4.3 | 29.2 | 7.6 |
| 0 3 1 | 2.3152 | 38.87 | 2 | 6.2 | 0.0 | 22.8 | 4.6 |
| 0 3 2 | 2.3151 | 38.87 | 2 | 6.4 | 0.0 | 22.7 | 4.6 |
| 2 2 4 | 2.3151 | 38.87 | 2 | 112.7 | 4.1 | 28.3 | 7.1 |
| −2 1 3 | 2.2894 | 39.32 | 2 | 67.5 | 1.4 | 38.9 | 13.2 |
| 2 −1 2 | 2.2885 | 39.34 | 2 | 65.6 | 1.4 | 37.4 | 12.1 |
| 3 0 −1 | 2.2727 | 39.62 | 2 | 15.3 | 0.1 | 27.2 | 6.3 |
| 3 0 1 | 2.2721 | 39.64 | 2 | 13.4 | 0.1 | 27.3 | 6.4 |
| 1 1 −4 | 2.1641 | 41.70 | 2 | 137.8 | 5.3 | 33.4 | 8.7 |
| 1 1 5 | 2.1631 | 41.72 | 2 | 138.3 | 5.3 | 33.7 | 8.9 |
| 1 3 −1 | 2.1468 | 42.05 | 2 | 232.8 | 14.8 | 71.0 | 38.8 |
| 3 1 −2 | 2.1466 | 42.06 | 2 | 232.8 | 14.8 | 70.8 | 38.7 |
| 1 3 4 | 2.1460 | 42.07 | 2 | 231.7 | 14.7 | 71.0 | 38.9 |
| 3 1 3 | 2.1451 | 42.09 | 2 | 232.2 | 14.7 | 71.2 | 39.0 |
| −2 2 1 | 2.1094 | 42.84 | 2 | 384.6 | 38.8 | 115.8 | 100.0 |
| 2 0 −4 | 2.0839 | 43.39 | 2 | 171.4 | 7.5 | 23.3 | 4.0 |
| 0 2 −3 | 2.0837 | 43.39 | 2 | 167.5 | 7.1 | 23.0 | 3.9 |
| 0 2 5 | 2.0834 | 43.40 | 2 | 166.3 | 7.0 | 22.9 | 3.8 |
| 2 0 4 | 2.0827 | 43.41 | 2 | 169.7 | 7.3 | 23.1 | 3.9 |
| 0 0 5 | 2.0763 | 43.55 | 2 | 215.6 | 11.7 | 35.4 | 9.1 |
| −2 2 2 | 2.0673 | 43.75 | 2 | 30.4 | 0.2 | 24.3 | 4.3 |
| 2 −2 0 | 2.0671 | 43.76 | 2 | 29.9 | 0.2 | 24.2 | 4.2 |
| 2 2 −3 | 1.9951 | 45.42 | 2 | 140.9 | 4.6 | 36.5 | 9.0 |
| 2 2 5 | 1.9937 | 45.46 | 2 | 139.4 | 4.5 | 36.5 | 9.0 |
| −1 3 2 | 1.9892 | 45.57 | 2 | 79.7 | 1.4 | 26.1 | 4.6 |
| −1 3 1 | 1.9891 | 45.57 | 2 | 80.5 | 1.5 | 26.7 | 4.8 |
| −3 1 1 | 1.9888 | 45.58 | 2 | 83.2 | 1.6 | 27.3 | 5.0 |
| 3 −1 0 | 1.9886 | 45.58 | 2 | 82.3 | 1.5 | 26.5 | 4.7 |
| 3 3 −1 | 1.8588 | 48.96 | 2 | 170.0 | 5.6 | 47.1 | 13.2 |
| 3 3 4 | 1.8577 | 49.00 | 2 | 168.9 | 5.5 | 47.2 | 13.2 |
| −2 2 4 | 1.8014 | 50.63 | 2 | 146.0 | 3.8 | 62.2 | 21.7 |
| 2 −2 2 | 1.8009 | 50.65 | 2 | 145.3 | 3.8 | 62.2 | 21.6 |
| −1 3 4 | 1.8007 | 50.65 | 2 | 181.9 | 5.9 | 39.6 | 8.8 |
| −3 1 3 | 1.8007 | 50.65 | 2 | 180.0 | 5.8 | 39.5 | 8.7 |
| 1 −3 1 | 1.8007 | 50.65 | 2 | 183.7 | 6.1 | 40.5 | 9.2 |
| 3 −1 2 | 1.8000 | 50.67 | 2 | 180.5 | 5.8 | 39.7 | 8.8 |
| 2 0 −5 | 1.7853 | 51.12 | 2 | 201.0 | 7.1 | 61.8 | 21.1 |
| 0 2 −4 | 1.7851 | 51.13 | 2 | 196.1 | 6.8 | 60.5 | 20.2 |
| 0 2 6 | 1.7848 | 51.14 | 2 | 195.5 | 6.7 | 60.5 | 20.2 |
| 2 0 5 | 1.7843 | 51.15 | 2 | 199.7 | 7.0 | 61.7 | 21.0 |
| 2 4 0 | 1.7549 | 52.07 | 2 | 179.0 | 5.4 | 27.3 | 4.0 |
| 4 2 −1 | 1.7546 | 52.08 | 2 | 183.3 | 5.7 | 28.6 | 4.4 |
| 2 4 4 | 1.7543 | 52.09 | 2 | 178.4 | 5.4 | 26.8 | 3.8 |
| 4 2 3 | 1.7537 | 52.11 | 2 | 182.5 | 5.6 | 28.1 | 4.2 |
| 0 4 2 | 1.7473 | 52.32 | 2 | 173.6 | 5.0 | 14.5 | 1.1 |
| 4 0 0 | 1.7466 | 52.34 | 2 | 178.7 | 5.3 | 14.6 | 1.1 |
| 2 2 −4 | 1.7285 | 52.93 | 2 | 103.5 | 1.7 | 34.3 | 6.1 |
| 2 2 6 | 1.7274 | 52.97 | 2 | 102.0 | 1.7 | 35.6 | 6.6 |
| 3 3 −2 | 1.7024 | 53.81 | 2 | 133.1 | 2.8 | 45.7 | 10.6 |
| 3 3 5 | 1.7013 | 53.84 | 2 | 135.5 | 2.9 | 47.1 | 11.2 |
| 3 1 −4 | 1.6981 | 53.95 | 2 | 112.4 | 2.0 | 28.5 | 4.1 |
| 1 3 −3 | 1.6980 | 53.96 | 2 | 112.9 | 2.0 | 28.1 | 4.0 |
| 1 3 6 | 1.6974 | 53.98 | 2 | 113.8 | 2.0 | 28.6 | 4.1 |
| 3 1 5 | 1.6968 | 54.00 | 2 | 113.5 | 2.0 | 28.7 | 4.2 |
| −3 1 4 | 1.6574 | 55.39 | 2 | 99.1 | 1.4 | 30.8 | 4.6 |
| −1 3 5 | 1.6573 | 55.39 | 2 | 99.2 | 1.4 | 32.5 | 5.1 |
| 1 −3 2 | 1.6573 | 55.39 | 2 | 98.4 | 1.4 | 32.2 | 5.0 |
| 3 −1 3 | 1.6567 | 55.42 | 2 | 99.6 | 1.5 | 30.8 | 4.6 |
| 0 4 0 | 1.6560 | 55.44 | 2 | 154.9 | 3.5 | 39.4 | 7.5 |
| 0 4 4 | 1.6559 | 55.45 | 2 | 156.1 | 3.6 | 40.3 | 7.9 |
| 4 0 −2 | 1.6558 | 55.45 | 2 | 155.6 | 3.5 | 39.3 | 7.5 |
| 4 0 2 | 1.6551 | 55.47 | 2 | 155.4 | 3.5 | 39.2 | 7.4 |
| 4 4 2 | 1.5584 | 59.25 | 2 | 142.4 | 2.6 | 65.4 | 18.7 |
| 3 3 −3 | 1.5445 | 59.83 | 2 | 122.9 | 1.9 | 29.4 | 3.7 |
| 4 4 1 | 1.5413 | 59.97 | 2 | 113.7 | 1.6 | 44.1 | 8.3 |
| 4 4 3 | 1.5410 | 59.98 | 2 | 115.1 | 1.6 | 45.0 | 8.7 |
| 2 2 −5 | 1.5132 | 61.20 | 2 | 154.6 | 2.8 | 34.4 | 4.9 |
| 2 2 7 | 1.5123 | 61.24 | 2 | 154.8 | 2.8 | 34.1 | 4.8 |
| 3 1 −5 | 1.5083 | 61.42 | 2 | 117.5 | 1.6 | 47.8 | 9.4 |
| 1 3 −4 | 1.5083 | 61.42 | 2 | 116.9 | 1.6 | 47.1 | 9.2 |
| 1 3 7 | 1.5077 | 61.45 | 2 | 114.6 | 1.5 | 45.6 | 8.6 |
| 3 1 6 | 1.5072 | 61.47 | 2 | 115.5 | 1.5 | 46.5 | 8.9 |
| −1 1 7 | 1.4938 | 62.08 | 2 | 80.0 | 0.7 | 40.0 | 6.5 |
| 1 −1 6 | 1.4935 | 62.10 | 2 | 81.4 | 0.8 | 40.3 | 6.6 |
| 4 4 0 | 1.4929 | 62.13 | 2 | 164.3 | 3.1 | 30.9 | 3.9 |
| 4 4 4 | 1.4923 | 62.15 | 2 | 163.6 | 3.0 | 30.7 | 3.8 |
| −2 2 6 | 1.4799 | 62.73 | 2 | 161.8 | 2.9 | 43.0 | 7.4 |
| 2 −2 4 | 1.4795 | 62.75 | 2 | 160.8 | 2.9 | 42.5 | 7.2 |
| 3 5 2 | 1.4585 | 63.76 | 2 | 105.9 | 1.2 | 30.2 | 3.6 |
| 5 3 1 | 1.4582 | 63.78 | 2 | 105.5 | 1.2 | 30.1 | 3.5 |
| 0 4 −2 | 1.4495 | 64.20 | 2 | 108.6 | 1.2 | 46.0 | 8.2 |
| 4 0 −4 | 1.4495 | 64.20 | 2 | 114.5 | 1.4 | 47.3 | 8.7 |
| 0 4 6 | 1.4493 | 64.21 | 2 | 107.6 | 1.2 | 46.2 | 8.3 |
| 4 0 4 | 1.4486 | 64.25 | 2 | 114.1 | 1.4 | 47.8 | 8.9 |
| 3 3 −4 | 1.3976 | 66.89 | 2 | 85.3 | 0.7 | 33.9 | 4.2 |
| 3 3 7 | 1.3966 | 66.95 | 2 | 85.1 | 0.7 | 35.0 | 4.5 |
| 1 5 0 | 1.3947 | 67.05 | 2 | 135.1 | 1.8 | 43.9 | 7.0 |
| 1 5 5 | 1.3945 | 67.06 | 2 | 134.8 | 1.7 | 44.4 | 7.2 |
| 5 1 −2 | 1.3944 | 67.06 | 2 | 138.1 | 1.8 | 44.5 | 7.2 |
| 5 1 3 | 1.3938 | 67.10 | 2 | 137.7 | 1.8 | 45.2 | 7.4 |
| −3 1 6 | 1.3724 | 68.29 | 2 | 94.1 | 0.8 | 32.7 | 3.8 |
| −1 3 7 | 1.3722 | 68.30 | 2 | 95.0 | 0.8 | 32.1 | 3.7 |
| 1 −3 4 | 1.3722 | 68.30 | 2 | 95.9 | 0.8 | 31.6 | 3.5 |
| −2 4 2 | 1.3719 | 68.32 | 2 | 201.4 | 3.7 | 46.3 | 7.6 |
| −4 2 1 | 1.3717 | 68.33 | 2 | 206.8 | 3.9 | 46.8 | 7.8 |
| 3 −1 5 | 1.3717 | 68.33 | 2 | 94.8 | 0.8 | 33.0 | 3.9 |

### Limits

As a test, six supercells were drawn from the harmonic phonons' own distribution of displacements, with zero-point motion. This is the rms force that the harmonic constants miss in them, as a share of the whole, at the first of 100, 300 and 600 K where it passes 40%. The test's supercell is smaller than the phonons', and has harmonic constants of its own. A large share need not shift an element's mean frequency much.

| T (K) | All atoms of S544 | F | K | Rb | Ag | Sn |
| --- | --- | --- | --- | --- | --- | --- |
| 100 | 33% | 33% | 27% | 30% | 62% | 29% |
| 300 | 78% | 79% | 39% | 54% | 95% | 50% |

Texture, absorption, anomalous scattering and diffuse scattering are left out. The peaks' angles have no error bar, since the learned potential's relaxed structure is too far from DFT's for their lines to be compared. No thermal expansion could be calculated for S544, so its cell is the static one, and a warm sample's lines would shift. For these phonons DFT's structure of S544 was relaxed afresh in the learned potential, which changed it by 1.5% in volume and up to 0.33 Å in an atom's place. Only the thermal motion and expansion come from the result, which can differ from the search's structure too. With the force constants interpolated between the supercell's own wave vectors, S544 has imaginary modes down to 0.06i THz, which are left out of any sum that meets them. At q = (−5/19, −9/19, 2/19) in the conventional cell's reciprocal axes, interpolation gives 0.06i THz, and a supercell that holds that wave vector gives 0.35 THz. So that mode is an artefact of the interpolation. In S544 78% of the rms force at 300 K isn't harmonic, so its values at that temperature and above are rough. For Ag in S544 62% of the rms force isn't harmonic at 100 K, so that element's motion is rough from there. No separate long-range electric term is added to the phonons, so the splitting of longitudinal from transverse optical modes is missing at Γ and rough near it.

## Local structure and the atoms' vibrations of polymorph S544

The phonons here are calculated in the learned interatomic potential that was used for the structure search.

Total scattering and X-ray absorption fine structure see distances between atoms, blurred by vibration. Neighbours tend to move together, so the blur is less than their separate motions would give. For two atoms joined by the unit vector d, the mean square relative displacement is σ² = d·U₁·d + d·U₂·d − 2⟨(d·u₁)(d·u₂)⟩, where U is an atom's own mean square displacement and the last term is summed over all the phonons with their phases.

### Polymorph S544

The phonons are the learned potential's, from a supercell of 2370 atoms and a mesh of 10×10×6 wave vectors. Distances are those of its static structure, with no thermal expansion.

#### Near contacts

Each row is a set of contacts that symmetry makes equal, in the first shell of its two elements. Two elements are listed if their shortest distance is within 1.25 times the larger of their nearest-neighbour distances. A shell ends at the widest gap in their distances that begins within 1.35 times the shortest. σ² is in Å². The last column is the share of the two atoms' separate motion at 300 K that their moving together removes.

| Pair | Length (Å) | In the primitive cell | σ² at 20 K | σ² at 100 K | σ² at 200 K | σ² at 300 K | σ² at 450 K | σ² at 600 K | Correlation |
| --- | --- | --- | --- | --- | --- | --- | --- | --- | --- |
| K–F | 2.583 | 1 | 0.0055 | 0.0066 | 0.0097 | 0.0134 | 0.0192 | 0.0252 | 62% |
| K–F | 2.583 | 1 | 0.0055 | 0.0066 | 0.0097 | 0.0134 | 0.0192 | 0.0252 | 62% |
| K–F | 2.586 | 1 | 0.0057 | 0.0068 | 0.0101 | 0.0139 | 0.0200 | 0.0263 | 63% |
| K–F | 2.586 | 1 | 0.0057 | 0.0068 | 0.0100 | 0.0139 | 0.0200 | 0.0263 | 63% |
| K–F | 2.595 | 1 | 0.0057 | 0.0069 | 0.0103 | 0.0143 | 0.0207 | 0.0272 | 61% |
| K–F | 2.595 | 1 | 0.0057 | 0.0069 | 0.0103 | 0.0143 | 0.0206 | 0.0271 | 61% |
| K–F | 2.603 | 1 | 0.0057 | 0.0069 | 0.0103 | 0.0143 | 0.0207 | 0.0272 | 60% |
| K–F | 2.603 | 1 | 0.0057 | 0.0069 | 0.0103 | 0.0143 | 0.0207 | 0.0272 | 60% |
| K–F | 2.653 | 1 | 0.0073 | 0.0091 | 0.0142 | 0.0201 | 0.0293 | 0.0387 | 65% |
| K–F | 2.654 | 1 | 0.0073 | 0.0092 | 0.0144 | 0.0203 | 0.0296 | 0.0391 | 66% |
| K–F | 2.735 | 1 | 0.0087 | 0.0121 | 0.0201 | 0.0289 | 0.0424 | 0.0562 | 56% |
| K–F | 2.736 | 1 | 0.0087 | 0.0122 | 0.0202 | 0.0291 | 0.0427 | 0.0565 | 57% |
| Rb–F | 2.867 | 1 | 0.0065 | 0.0095 | 0.0158 | 0.0227 | 0.0334 | 0.0442 | 48% |
| Rb–F | 2.867 | 1 | 0.0065 | 0.0095 | 0.0158 | 0.0227 | 0.0334 | 0.0442 | 48% |
| Rb–F | 2.877 | 1 | 0.0065 | 0.0096 | 0.0161 | 0.0231 | 0.0339 | 0.0449 | 46% |
| Rb–F | 2.878 | 1 | 0.0065 | 0.0096 | 0.0161 | 0.0231 | 0.0339 | 0.0449 | 46% |
| Rb–F | 2.901 | 1 | 0.0070 | 0.0108 | 0.0183 | 0.0264 | 0.0389 | 0.0515 | 42% |
| Rb–F | 2.902 | 1 | 0.0071 | 0.0108 | 0.0184 | 0.0265 | 0.0391 | 0.0518 | 42% |
| Rb–F | 2.902 | 1 | 0.0072 | 0.0109 | 0.0185 | 0.0268 | 0.0395 | 0.0523 | 42% |
| Rb–F | 2.903 | 1 | 0.0072 | 0.0110 | 0.0186 | 0.0269 | 0.0397 | 0.0526 | 42% |
| Rb–F | 2.918 | 1 | 0.0077 | 0.0119 | 0.0203 | 0.0294 | 0.0434 | 0.0576 | 47% |
| Rb–F | 2.918 | 1 | 0.0077 | 0.0119 | 0.0204 | 0.0296 | 0.0436 | 0.0579 | 47% |
| Rb–F | 2.918 | 1 | 0.0077 | 0.0118 | 0.0201 | 0.0291 | 0.0430 | 0.0570 | 51% |
| Rb–F | 2.918 | 1 | 0.0077 | 0.0117 | 0.0200 | 0.0290 | 0.0428 | 0.0567 | 51% |
| Rb–F | 2.927 | 1 | 0.0074 | 0.0111 | 0.0188 | 0.0272 | 0.0401 | 0.0532 | 46% |
| Rb–F | 2.928 | 1 | 0.0074 | 0.0111 | 0.0189 | 0.0273 | 0.0402 | 0.0533 | 45% |
| Rb–F | 2.975 | 1 | 0.0101 | 0.0194 | 0.0353 | 0.0519 | 0.0771 | 0.1025 | 41% |
| Rb–F | 2.976 | 1 | 0.0101 | 0.0193 | 0.0352 | 0.0517 | 0.0768 | 0.1021 | 43% |
| Rb–F | 2.991 | 1 | 0.0103 | 0.0204 | 0.0372 | 0.0548 | 0.0814 | 0.1082 | 40% |
| Rb–F | 2.992 | 1 | 0.0104 | 0.0205 | 0.0375 | 0.0552 | 0.0821 | 0.1091 | 40% |
| Rb–F | 3.016 | 1 | 0.0093 | 0.0167 | 0.0298 | 0.0436 | 0.0648 | 0.0860 | 38% |
| Rb–F | 3.018 | 1 | 0.0094 | 0.0169 | 0.0302 | 0.0442 | 0.0657 | 0.0872 | 37% |
| Ag–F | 2.505 | 1 | 0.0079 | 0.0150 | 0.0267 | 0.0391 | 0.0579 | 0.0769 | 79% |
| Ag–F | 2.505 | 1 | 0.0080 | 0.0153 | 0.0274 | 0.0401 | 0.0595 | 0.0790 | 81% |
| Ag–F | 2.511 | 1 | 0.0082 | 0.0161 | 0.0289 | 0.0424 | 0.0629 | 0.0836 | 76% |
| Ag–F | 2.511 | 1 | 0.0081 | 0.0158 | 0.0283 | 0.0415 | 0.0616 | 0.0818 | 73% |
| Ag–F | 2.970 | 1 | 0.0295 | 0.1082 | 0.2129 | 0.3183 | 0.4768 | 0.6354 | −20% |
| Ag–F | 2.982 | 1 | 0.0329 | 0.1253 | 0.2471 | 0.3697 | 0.5538 | 0.7381 | −25% |
| Ag–F | 3.021 | 1 | 0.0317 | 0.1192 | 0.2350 | 0.3514 | 0.5264 | 0.7016 | −17% |
| Ag–F | 3.022 | 1 | 0.0303 | 0.1123 | 0.2211 | 0.3306 | 0.4953 | 0.6601 | −20% |
| Sn–F | 1.976 | 1 | 0.0020 | 0.0020 | 0.0022 | 0.0025 | 0.0031 | 0.0039 | 94% |
| Sn–F | 1.977 | 1 | 0.0020 | 0.0020 | 0.0022 | 0.0025 | 0.0031 | 0.0039 | 94% |
| Sn–F | 1.981 | 1 | 0.0020 | 0.0021 | 0.0022 | 0.0026 | 0.0032 | 0.0040 | 94% |
| Sn–F | 1.981 | 1 | 0.0020 | 0.0021 | 0.0022 | 0.0025 | 0.0032 | 0.0040 | 94% |
| Sn–F | 1.983 | 1 | 0.0021 | 0.0021 | 0.0023 | 0.0026 | 0.0034 | 0.0042 | 93% |
| Sn–F | 1.983 | 1 | 0.0021 | 0.0021 | 0.0023 | 0.0026 | 0.0033 | 0.0041 | 93% |
| Sn–F | 1.986 | 1 | 0.0021 | 0.0021 | 0.0023 | 0.0027 | 0.0034 | 0.0042 | 93% |
| Sn–F | 1.986 | 1 | 0.0021 | 0.0021 | 0.0023 | 0.0027 | 0.0034 | 0.0042 | 93% |
| Sn–F | 2.025 | 1 | 0.0023 | 0.0024 | 0.0027 | 0.0032 | 0.0041 | 0.0052 | 96% |
| Sn–F | 2.025 | 1 | 0.0023 | 0.0024 | 0.0027 | 0.0032 | 0.0041 | 0.0052 | 97% |
| Sn–F | 2.027 | 1 | 0.0023 | 0.0024 | 0.0027 | 0.0032 | 0.0042 | 0.0053 | 96% |
| Sn–F | 2.027 | 1 | 0.0023 | 0.0024 | 0.0027 | 0.0032 | 0.0042 | 0.0054 | 96% |
| Sn–F | 2.029 | 1 | 0.0024 | 0.0024 | 0.0026 | 0.0031 | 0.0041 | 0.0051 | 96% |
| Sn–F | 2.029 | 1 | 0.0024 | 0.0024 | 0.0026 | 0.0031 | 0.0041 | 0.0051 | 96% |
| Sn–F | 2.174 | 1 | 0.0036 | 0.0044 | 0.0063 | 0.0085 | 0.0122 | 0.0159 | 69% |
| Sn–F | 2.174 | 1 | 0.0036 | 0.0045 | 0.0063 | 0.0086 | 0.0122 | 0.0160 | 69% |
| Sn–F | 2.175 | 1 | 0.0036 | 0.0045 | 0.0064 | 0.0087 | 0.0124 | 0.0163 | 68% |
| Sn–F | 2.175 | 1 | 0.0036 | 0.0045 | 0.0063 | 0.0086 | 0.0123 | 0.0160 | 68% |
| Sn–F | 2.179 | 1 | 0.0037 | 0.0049 | 0.0072 | 0.0099 | 0.0142 | 0.0186 | 65% |
| Sn–F | 2.179 | 1 | 0.0037 | 0.0048 | 0.0070 | 0.0096 | 0.0137 | 0.0179 | 65% |
| Sn–F | 2.180 | 1 | 0.0037 | 0.0047 | 0.0069 | 0.0094 | 0.0135 | 0.0177 | 66% |
| Sn–F | 2.180 | 1 | 0.0037 | 0.0049 | 0.0072 | 0.0099 | 0.0141 | 0.0185 | 65% |
| Ag–Sn | 2.637 | 1 | 0.0018 | 0.0027 | 0.0044 | 0.0063 | 0.0093 | 0.0123 | 87% |
| Ag–Sn | 2.637 | 1 | 0.0018 | 0.0026 | 0.0043 | 0.0062 | 0.0091 | 0.0120 | 88% |
| Ag–Sn | 2.640 | 1 | 0.0019 | 0.0027 | 0.0045 | 0.0064 | 0.0094 | 0.0124 | 88% |
| Ag–Sn | 2.641 | 1 | 0.0018 | 0.0026 | 0.0043 | 0.0062 | 0.0091 | 0.0121 | 87% |

Where a shell is narrow, a measurement sees its thermal σ² and the static variance of its lengths added together. By kind, and split at any gap of over 0.2 Å, these are:

| Pair | Contacts in the primitive cell | Mean length (Å) | Static variance (Å²) | Thermal σ² at 20 K (Å²) | At 300 K | Range of lengths (Å) | Range of σ² at 300 K |
| --- | --- | --- | --- | --- | --- | --- | --- |
| K–F | 12 | 2.626 | 0.0029 | 0.0064 | 0.0175 | 2.583 to 2.736 | 0.0134 to 0.0291 |
| Rb–F | 20 | 2.930 | 0.0022 | 0.0080 | 0.0336 | 2.867 to 3.018 | 0.0227 to 0.0552 |
| Ag–F from 2.50 Å | 4 | 2.508 | 0.0000 | 0.0080 | 0.0408 | 2.505 to 2.511 | 0.0391 to 0.0424 |
| Ag–F from 2.97 Å | 4 | 2.999 | 0.0005 | 0.0311 | 0.3425 | 2.970 to 3.022 | 0.3183 to 0.3697 |
| Sn–F | 22 | 2.065 | 0.0075 | 0.0027 | 0.0051 | 1.976 to 2.180 | 0.0025 to 0.0099 |
| Ag–Sn | 4 | 2.639 | 0.0000 | 0.0018 | 0.0063 | 2.637 to 2.641 | 0.0062 to 0.0064 |

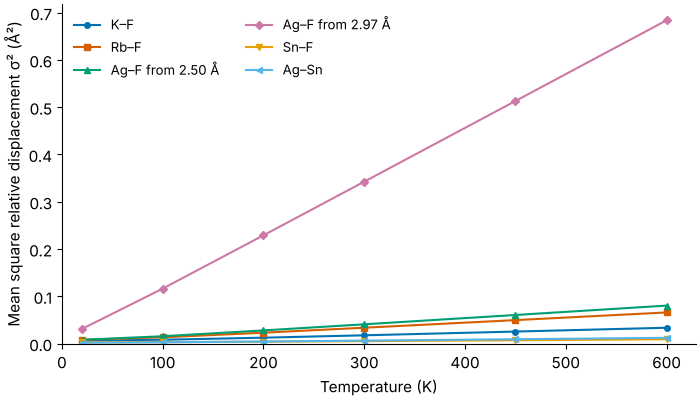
The mean σ² of each kind of near contact in S544. A stiff bond has a small value that rises slowly.

#### Pair distribution

Every pair within 13.5 Å adds a Gaussian of variance σ² at its distance. With ρᵢⱼ(r) the pairs of two elements per Å and per atom, each counted from both of its atoms, ρ the atoms per Å³ and w an element's weight, G(r) = Σ wᵢ·wⱼ·ρᵢⱼ(r)/(⟨w⟩²·r) − 4πr·ρ. Here ρ = 1/18.479. For X-rays w is taken as the atomic number, and for neutrons it is the natural element's scattering length in pymatgen's table. At 300 K, in 1/Å²:

| r (Å) | X-rays | neutrons |
| --- | --- | --- |
| 1.20 | −0.81 | −0.81 |
| 1.30 | −0.88 | −0.88 |
| 1.40 | −0.95 | −0.95 |
| 1.50 | −1.02 | −1.02 |
| 1.60 | −1.08 | −1.08 |
| 1.70 | −1.15 | −1.15 |
| 1.80 | −1.21 | −1.21 |
| 1.90 | −0.60 | −0.48 |
| 2.00 | 1.77 | 2.32 |
| 2.10 | −0.03 | 0.22 |
| 2.20 | −0.49 | −0.31 |
| 2.30 | −1.00 | −0.88 |
| 2.40 | −1.21 | −1.04 |
| 2.50 | −0.54 | −0.35 |
| 2.60 | 1.33 | 1.06 |
| 2.70 | 1.07 | 1.77 |
| 2.80 | −0.35 | 1.50 |
| 2.90 | −0.71 | 0.91 |
| 3.00 | −0.91 | 0.23 |
| 3.10 | −1.11 | −0.24 |
| 3.20 | −1.21 | −0.46 |
| 3.30 | −1.21 | −0.53 |
| 3.40 | −1.10 | −0.52 |
| 3.50 | −0.90 | −0.51 |
| 3.60 | −0.62 | −0.50 |
| 3.70 | −0.27 | −0.49 |
| 3.80 | 0.36 | −0.41 |
| 3.90 | 1.47 | −0.18 |
| 4.00 | 2.74 | 0.12 |
| 4.10 | 3.56 | 0.34 |
| 4.20 | 3.16 | 0.32 |
| 4.30 | 1.59 | −0.02 |
| 4.40 | 0.24 | −0.33 |
| 4.50 | −0.37 | −0.40 |
| 4.60 | −0.45 | −0.25 |
| 4.70 | −0.09 | 0.15 |
| 4.80 | 0.49 | 0.65 |
| 4.90 | 0.88 | 0.94 |
| 5.00 | 0.88 | 0.91 |
| 5.10 | 0.48 | 0.63 |
| 5.20 | −0.19 | 0.19 |
| 5.30 | −0.86 | −0.18 |
| 5.40 | −1.25 | −0.30 |
| 5.50 | −1.33 | −0.21 |
| 5.60 | −1.23 | −0.08 |
| 5.70 | −1.08 | −0.01 |
| 5.80 | −0.92 | 0.02 |
| 5.90 | −0.81 | 0.01 |
| 6.00 | −0.74 | 0.00 |
| 6.10 | −0.63 | 0.03 |
| 6.20 | −0.47 | 0.07 |
| 6.30 | −0.38 | −0.02 |
| 6.40 | −0.36 | −0.32 |
| 6.50 | −0.24 | −0.57 |
| 6.60 | −0.13 | −0.60 |
| 6.70 | −0.26 | −0.52 |
| 6.80 | −0.56 | −0.49 |
| 6.90 | −0.64 | −0.46 |
| 7.00 | −0.26 | −0.30 |
| 7.10 | 0.41 | −0.01 |
| 7.20 | 0.97 | 0.31 |
| 7.30 | 1.33 | 0.63 |
| 7.40 | 1.61 | 0.95 |
| 7.50 | 1.75 | 1.15 |
| 7.60 | 1.51 | 1.05 |
| 7.70 | 0.98 | 0.70 |
| 7.80 | 0.47 | 0.29 |
| 7.90 | 0.11 | −0.05 |
| 8.00 | −0.19 | −0.32 |

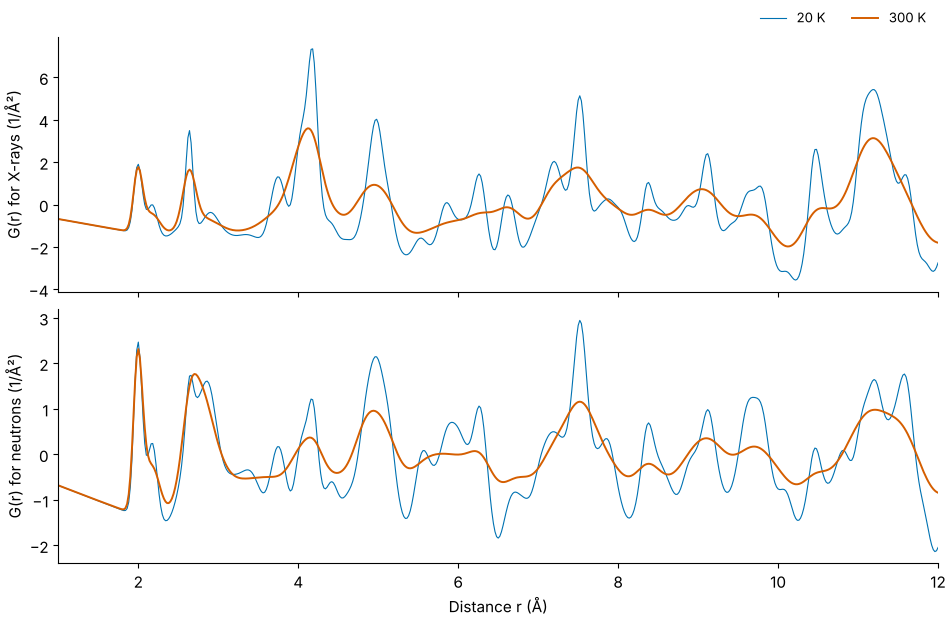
The reduced pair distribution function of S544 at 20 and 300 K, weighted for X-rays and for neutrons. The peaks' widths come from harmonic vibration alone, with no instrument's blur.

#### Kinetic energies and isotopes

An atom's kinetic energy K is half of its share of every mode's energy, and its mean force constant is its mass times its mean square angular frequency. K exceeds the classical 3kT/2 by an amount that, when hot, goes as the force constant over the mass, so among one element's sites the stiffest draws the heavy isotopes most. Modes too soft to count elsewhere are given their classical energy here. For a nominal isotope one unit heavier than the element's mean mass m, whether or not it has one, ln β = (K/kT − 3/2)/(m + 1), to first order in the mass. For the first site below at 300 K that is (43.559/25.852 − 1.5)/(19.00 + 1) = 9.25×10⁻³. Between two phases at equilibrium the difference of their 1000 ln β is the vibrational part of the fractionation, per thousand. In the heaviest elements the nucleus's size matters more.

| Element | Atoms | Nearest neighbour (Å) | K at 20 K (meV) | K at 300 K | K at 600 K | Force constant (N/m) | 1000 ln β at 300 K | At 600 K |
| --- | --- | --- | --- | --- | --- | --- | --- | --- |
| F | 1 | 2.179 | 21.639 | 43.559 | 80.021 | 75 | 9.25 | 2.38 |
| F | 1 | 2.174 | 21.517 | 43.566 | 80.026 | 75 | 9.26 | 2.39 |
| F | 1 | 1.986 | 26.296 | 45.997 | 81.360 | 117 | 13.96 | 3.68 |
| F | 1 | 1.986 | 26.293 | 45.999 | 81.361 | 117 | 13.97 | 3.68 |
| F | 1 | 1.981 | 26.288 | 46.067 | 81.403 | 118 | 14.10 | 3.72 |
| F | 1 | 1.981 | 26.296 | 46.068 | 81.403 | 118 | 14.10 | 3.72 |
| F | 1 | 2.027 | 20.382 | 43.874 | 80.222 | 82 | 9.86 | 2.58 |
| F | 1 | 2.179 | 21.638 | 43.558 | 80.021 | 75 | 9.25 | 2.38 |
| F | 1 | 2.025 | 20.457 | 43.919 | 80.246 | 82 | 9.94 | 2.60 |
| F | 1 | 1.983 | 25.612 | 45.799 | 81.259 | 114 | 13.58 | 3.58 |
| F | 1 | 1.976 | 25.787 | 45.964 | 81.354 | 117 | 13.90 | 3.67 |
| F | 1 | 2.029 | 21.843 | 44.150 | 80.358 | 86 | 10.39 | 2.71 |
| F | 1 | 2.174 | 21.500 | 43.560 | 80.024 | 75 | 9.25 | 2.39 |
| F | 1 | 2.027 | 20.369 | 43.868 | 80.218 | 81 | 9.85 | 2.57 |
| F | 1 | 1.983 | 25.603 | 45.796 | 81.258 | 114 | 13.58 | 3.58 |
| F | 1 | 2.029 | 21.841 | 44.148 | 80.357 | 86 | 10.39 | 2.71 |
| F | 1 | 2.025 | 20.449 | 43.916 | 80.245 | 82 | 9.94 | 2.60 |
| F | 1 | 1.977 | 25.779 | 45.962 | 81.353 | 117 | 13.90 | 3.67 |
| K | 1 | 2.583 | 12.837 | 40.376 | 78.363 | 50 | 1.54 | 0.39 |
| K | 1 | 2.583 | 12.843 | 40.377 | 78.363 | 50 | 1.54 | 0.39 |
| Rb | 1 | 2.867 | 8.111 | 39.395 | 77.866 | 42 | 0.28 | 0.07 |
| Rb | 1 | 2.867 | 8.109 | 39.395 | 77.866 | 42 | 0.28 | 0.07 |
| Ag | 1 | 2.505 | 7.426 | 39.471 | 77.906 | 60 | 0.25 | 0.06 |
| Ag | 1 | 2.505 | 7.487 | 39.476 | 77.908 | 60 | 0.25 | 0.06 |
| Sn | 1 | 1.981 | 14.520 | 41.722 | 79.095 | 294 | 0.95 | 0.25 |
| Sn | 1 | 1.981 | 14.525 | 41.724 | 79.096 | 295 | 0.95 | 0.25 |
| Sn | 1 | 2.025 | 11.654 | 41.189 | 78.817 | 241 | 0.78 | 0.20 |
| Sn | 1 | 1.976 | 14.530 | 41.745 | 79.109 | 297 | 0.96 | 0.25 |
| Sn | 1 | 1.977 | 14.525 | 41.743 | 79.108 | 297 | 0.96 | 0.25 |
| Sn | 1 | 2.025 | 11.685 | 41.191 | 78.818 | 241 | 0.78 | 0.20 |

### Limits

As a test, six supercells were drawn from the harmonic phonons' own distribution of displacements, with zero-point motion. This is the rms force that the harmonic constants miss in them, as a share of the whole, at the first of 100, 300 and 600 K where it passes 40%. The test's supercell is smaller than the phonons', and has harmonic constants of its own. A large share need not shift an element's mean frequency much.

| T (K) | All atoms of S544 | F | K | Rb | Ag | Sn |
| --- | --- | --- | --- | --- | --- | --- |
| 100 | 33% | 33% | 27% | 30% | 62% | 29% |
| 300 | 78% | 79% | 39% | 54% | 95% | 50% |

The motion is harmonic, so the peaks are symmetric. These values have no error bar of their own. For these phonons DFT's structure of S544 was relaxed afresh in the learned potential, which changed it by 1.5% in volume and up to 0.33 Å in an atom's place. The phonons are those of the result, which can differ from the search's structure too. With the force constants interpolated between the supercell's own wave vectors, S544 has imaginary modes down to 0.06i THz, which are left out of any sum that meets them. At q = (−5/19, −9/19, 2/19) in the conventional cell's reciprocal axes, interpolation gives 0.06i THz, and a supercell that holds that wave vector gives 0.35 THz. So that mode is an artefact of the interpolation. In S544 78% of the rms force at 300 K isn't harmonic, so its values at that temperature and above are rough. For Ag in S544 62% of the rms force isn't harmonic at 100 K, so that element's motion is rough from there. No separate long-range electric term is added to the phonons, so the splitting of longitudinal from transverse optical modes is missing at Γ and rough near it.

## Optical properties of KRbAgSn3F9 in polymorph S544

It is one ordered structure, in space group P1.

#### Set-up

The cell has 30 atoms, and these vectors in Å, which fix the axes x, y and z and all fractional coordinates: a₁ = (7.5256, -0.0472, -0.0017); a₂ = (2.8421, 6.9713, 0.0043); a₃ = (1.4154, 3.4768, 10.3835). The ground state is that of r²SCAN+rVV10 in VASP, at 600 eV on a 3×3×2 mesh, with 284 valence electrons.

```
       N       E                     dE             d eps       ncg     rms          rms(c)
DAV:   1    -0.357036542750E+03   -0.35704E+03   -0.73274E+00  6024   0.292E+01    0.644E+01
DAV:   2    -0.357128293746E+03   -0.91751E-01   -0.11855E+00  6712   0.106E+01    0.401E+01
DAV:   3    -0.357138446938E+03   -0.10153E-01   -0.27822E-01  6800   0.513E+00    0.394E+00
DAV:   4    -0.357136327624E+03    0.21193E-02   -0.59546E-02  6800   0.320E+00    0.283E+00
DAV:   5    -0.357137776292E+03   -0.14487E-02   -0.20552E-02  6800   0.103E+00    0.105E+00
DAV:   6    -0.357138131682E+03   -0.35539E-03   -0.72954E-03  6800   0.788E-01    0.770E-01
DAV:   7    -0.357138142749E+03   -0.11067E-04   -0.36347E-03  6800   0.428E-01    0.400E-02
DAV:   8    -0.357138294651E+03   -0.15190E-03   -0.20435E-03  6800   0.332E-01    0.154E-01
DAV:   9    -0.357138444399E+03   -0.14975E-03   -0.12396E-03  6800   0.226E-01    0.278E-01
DAV:  10    -0.357138462516E+03   -0.18117E-04   -0.75696E-04  6200   0.187E-01    0.307E-02
DAV:  11    -0.357138518950E+03   -0.56433E-04   -0.46746E-04  5480   0.132E-01    0.474E-02
DAV:  12    -0.357138556869E+03   -0.37919E-04   -0.28669E-04  4472   0.120E-01    0.616E-03
DAV:  13    -0.357138584828E+03   -0.27960E-04   -0.19064E-04  4256   0.841E-02    0.422E-02
DAV:  14    -0.357138597803E+03   -0.12975E-04   -0.12697E-04  4016   0.821E-02    0.235E-02
DAV:  15    -0.357138606074E+03   -0.82712E-05   -0.80305E-05  3584   0.590E-02
   1 F= -.35713861E+03 E0= -.35713861E+03  d E =-.118866E-11
```

Its density was then held while many empty bands were found on other meshes. ε₂ is the sum of the squared dipoles of all the vertical transitions at each energy, integrated by tetrahedra, and ε₁ follows from it by the Kramers–Kronig relation. This treats electrons and holes as independent, so it has no excitons, no local fields and no transitions that need a phonon. These are the optical run's main settings.

```
ENCUT = 600
NBANDS = 304
ISMEAR = -5
SIGMA = 0.03
METAGGA = R2SCAN
LUSE_VDW = True
BPARAM = 11.95
CPARAM = 0.0093
ICHARG = 11
LOPTICS = True
OMEGAMAX = 120
NEDOS = 12001
CSHIFT = 1e-06
```

#### Convergence

On the 2×3×2 mesh VASP's real part begins with the static tensor:

```
  frequency dependent      REAL DIELECTRIC FUNCTION (independent particle, no local field effects) density-density
     E(ev)        X           Y           Z          XY          YZ          ZX
    0.000000    3.031865    3.022226    3.150660   -0.007519   -0.000432    0.001706
```

On the 3×4×2 mesh VASP's real part begins with the static tensor:

```
  frequency dependent      REAL DIELECTRIC FUNCTION (independent particle, no local field effects) density-density
     E(ev)        X           Y           Z          XY          YZ          ZX
    0.000000    3.020684    3.020972    3.156545   -0.006048   -0.000255    0.000780
```

| Mesh | Distinct points | Bands | Complete to (eV) | Least direct gap (eV) | ε₁(0) along x | Along y | Along z | Mean |
| --- | --- | --- | --- | --- | --- | --- | --- | --- |
| 2×3×2 | 8 | 304 | 25.55 | 3.528 | 3.032 | 3.022 | 3.151 | 3.068 |
| 3×4×2 | 14 | 304 | 25.5 | 3.481 | 3.021 | 3.021 | 3.157 | 3.066 |

A run is complete up to its top band's lowest level, measured from the valence top. VASP rounds the number of bands up to suit its processors, so two meshes can have unlike numbers. The finer mesh is the one used from here on. As a check, the static limit was also summed directly from the dipoles at the mesh's points, as ε = 1 + (8π e²/V) Σ w r²/ΔE, where r² is the squared dipole as a mean over x, y and z, with e² = 14.400 eV Å, V = 546.04 Å³ and w each point's weight with its spins. That gives 3.064, against 3.066 from VASP. Up to 23 eV, where both runs are complete, this sum is 2.945 on the coarser mesh and 2.941 on the finer. The table shows how this sum and the oscillator strengths build up with the transitions' energy.

| Up to (eV) | ε₁(0) so far | Electrons' worth of strength |
| --- | --- | --- |
| 4 | 1.047 | 0.27 |
| 5 | 1.572 | 4.51 |
| 6 | 1.861 | 7.90 |
| 7 | 2.037 | 10.85 |
| 8 | 2.163 | 13.63 |
| 9 | 2.282 | 17.02 |
| 10 | 2.373 | 20.25 |
| 11 | 2.441 | 23.22 |
| 12 | 2.500 | 26.27 |
| 14 | 2.603 | 33.18 |
| 16 | 2.686 | 40.52 |
| 18 | 2.757 | 48.69 |
| 20 | 2.841 | 60.78 |
| 22 | 2.915 | 73.62 |
| 24 | 2.965 | 84.06 |
| 26 | 3.002 | 93.35 |
| 28 | 3.026 | 100.09 |
| 30 | 3.038 | 104.12 |
| all | 3.064 | 120.00 |

A complete set of bands would give about the cell's 284 electrons, so 164 are missing, all in transitions above 25.5 eV. One electron's strength at the energy ΔE adds (4π e² ħ²/mV)/ΔE² = 2.53 eV²/ΔE² to the static permittivity. So the permittivity here is too low, by at most 164 × 2.53/25.5² = 0.64, and by less as far as those transitions lie higher.

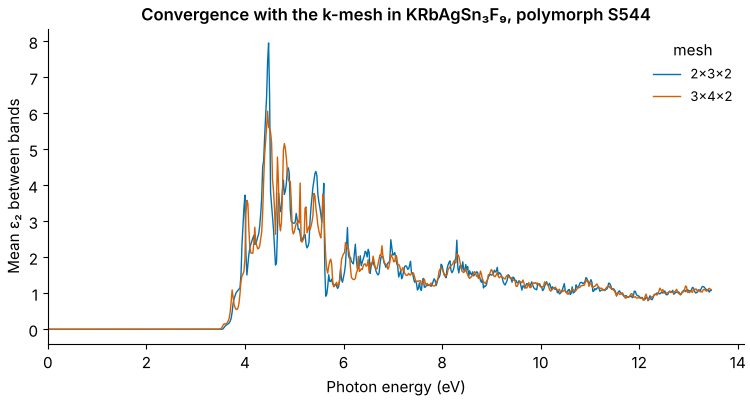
The mean ε₂ of transitions between bands on each k-mesh, as calculated, with no shift and no further smoothing.

#### The gap

The band edges were sought on the finer mesh and in a further run at the held density, at Γ and at the band edges' own points. These are VASP's levels in eV round the gap, where the edges and the least direct gap lie.

```
 k-point     2 :       0.0000    0.0000   -0.5000
  band No.  band energies     occupation
    141       1.1004      2.00000
    142       1.1858      2.00000
    143       4.8214      0.00000
    144       4.8792      0.00000
 k-point     3 :       0.5000    0.5000    0.0000
  band No.  band energies     occupation
    141       0.6658      2.00000
    142       0.9695      2.00000
    143       4.4490      0.00000
    144       4.8870      0.00000
```

So r²SCAN+rVV10 has the valence top at (0, 0, -0.5) and the conduction bottom at (0.5, 0.5, 0), and its gap is 4.4490 − 1.1858 = 3.263 eV. The least direct gap is 3.479 eV, at (0.5, 0.5, 0).

A semilocal functional tends to make gaps too narrow, so the levels were calculated again in the hybrid HSE06. A gap needs fewer k-points than a spectrum does. It was run at 500 eV on a 2×2×2 mesh, with the band edges' own points added at no weight where the mesh lacks them. r²SCAN was run first with the same settings and no rVV10, to give the starting orbitals and a gap to compare with.

```
 k-point     5 :       0.0000    0.0000    0.5000
  band No.  band energies     occupation
    141       1.1142      2.00000
    142       1.1956      2.00000
    143       4.8822      0.00000
    144       4.9212      0.00000
 k-point     4 :       0.5000    0.5000    0.0000
  band No.  band energies     occupation
    141       0.6805      2.00000
    142       0.9848      2.00000
    143       4.4922      0.00000
    144       4.9520      0.00000
```

Its gap is 4.4922 − 1.1956 = 3.297 eV, and its least direct gap among these few points 3.507 eV. The hybrid then took these settings and cycles.

```
ENCUT = 500
NBANDS = 156
GGA = PE
LHFCALC = True
HFSCREEN = 0.20787
PRECFOCK = Fast
```

```
       N       E                     dE             d eps       ncg     rms          rms(c)
DAV:   1    -0.168715118791E+03   -0.16872E+03   -0.56474E+00  4408   0.122E+01    0.436E+00
DAV:   2    -0.168794590574E+03   -0.79472E-01   -0.51487E-01  4984   0.652E+00    0.528E+00
DAV:   3    -0.168803748262E+03   -0.91577E-02   -0.61336E-02  4116   0.189E+00    0.431E+00
DAV:   4    -0.168807036821E+03   -0.32886E-02   -0.19630E-02  3656   0.129E+00    0.403E+00
DAV:   5    -0.168808635119E+03   -0.15983E-02   -0.73167E-03  2068   0.667E-01    0.321E+00
DAV:   6    -0.168809494356E+03   -0.85924E-03   -0.39473E-03  1796   0.637E-01    0.272E+00
DAV:   7    -0.168810000457E+03   -0.50610E-03   -0.26921E-03  1688   0.499E-01    0.215E+00
DAV:   8    -0.168810312184E+03   -0.31173E-03   -0.18474E-03  1572   0.555E-01    0.176E+00
DAV:   9    -0.168810542966E+03   -0.23078E-03   -0.16441E-03  1576   0.476E-01
   1 F= -.16881054E+03 E0= -.16881054E+03  d E =-.429549E-35
```

These are its levels at every point that was run.

```
 k-point     1 :       0.0000    0.0000    0.0000
  band No.  band energies     occupation
    141       0.6227      2.00000
    142       0.7226      2.00000
    143       5.0014      0.00000
    144       5.0962      0.00000
 k-point     2 :       0.5000    0.0000    0.0000
  band No.  band energies     occupation
    141       0.5245      2.00000
    142       0.5281      2.00000
    143       5.3102      0.00000
    144       5.3237      0.00000
 k-point     3 :       0.0000    0.5000    0.0000
  band No.  band energies     occupation
    141       0.5160      2.00000
    142       0.5319      2.00000
    143       5.3361      0.00000
    144       5.3628      0.00000
 k-point     4 :       0.5000    0.5000    0.0000
  band No.  band energies     occupation
    141       0.1531      2.00000
    142       0.4911      2.00000
    143       4.7611      0.00000
    144       5.2012      0.00000
 k-point     5 :       0.0000    0.0000    0.5000
  band No.  band energies     occupation
    141       0.6245      2.00000
    142       0.7643      2.00000
    143       5.0898      0.00000
    144       5.1454      0.00000
 k-point     6 :       0.5000    0.0000    0.5000
  band No.  band energies     occupation
    141       0.5191      2.00000
    142       0.5233      2.00000
    143       5.3549      0.00000
    144       5.3708      0.00000
 k-point     7 :       0.0000    0.5000    0.5000
  band No.  band energies     occupation
    141       0.5150      2.00000
    142       0.5328      2.00000
    143       5.3362      0.00000
    144       5.3667      0.00000
 k-point     8 :       0.5000    0.5000    0.5000
  band No.  band energies     occupation
    141       0.1533      2.00000
    142       0.4909      2.00000
    143       4.7635      0.00000
    144       5.1975      0.00000
```

The valence top lies at (0, 0, 0.5) and the conduction bottom at (0.5, 0.5, 0), so the gap is 4.7611 − 0.7643 = 3.997 eV. Among these points the least direct gap is 4.270 eV, at (0.5, 0.5, 0). At the same settings the hybrid thus changes the gap by +0.700 eV. Those settings, with no rVV10, a lower cutoff and fewer points, take the gap from r²SCAN+rVV10's 3.263 to 3.297 eV, which no error bar here covers. Against the gap of the spectrum's own bands, HSE06's lies 3.9968 − 3.2632 = 0.7336 eV higher. Moving all their empty levels up by that puts their least direct gap at 3.479 + 0.734 = 4.21 eV.

For an error bar both were run again on a 2×2×1 mesh. First r²SCAN, then HSE06:

```
 k-point     5 :       0.0000    0.0000   -0.5000
  band No.  band energies     occupation
    141       1.1160      2.00000
    142       1.1961      2.00000
    143       4.8825      0.00000
    144       4.9220      0.00000
 k-point     4 :       0.5000    0.5000    0.0000
  band No.  band energies     occupation
    141       0.6821      2.00000
    142       0.9866      2.00000
    143       4.4931      0.00000
    144       4.9527      0.00000
```

```
 k-point     5 :       0.0000    0.0000   -0.5000
  band No.  band energies     occupation
    141       0.6284      2.00000
    142       0.7662      1.99999
    143       5.0901      0.00000
    144       5.1454      0.00000
 k-point     4 :       0.5000    0.5000    0.0000
  band No.  band energies     occupation
    141       0.1502      2.00000
    142       0.4889      2.00000
    143       4.7653      0.00000
    144       5.2031      0.00000
```

Here the gaps are 4.4931 − 1.1961 = 3.297 eV and 4.7653 − 0.7662 = 3.999 eV, so the hybrid's change is +0.702 eV. HSE06's gaps on the two meshes differ by |3.9968 − 3.9991| = 0.0023 eV.

Heavy atoms' orbitals make up part of the band edges, so r²SCAN was also run with spinors and spin–orbit coupling, self-consistently on a 2×2×1 mesh with the band edges' own points added. These are the edges without the coupling, and then with it, where each level holds one electron.

```
 k-point     5 :       0.0000    0.0000   -0.5000
  band No.  band energies     occupation
    141       0.9324      2.00000
    142       1.0124      2.00000
    143       4.6989      0.00000
    144       4.7385      0.00000
 k-point     4 :       0.5000    0.5000    0.0000
  band No.  band energies     occupation
    141       0.4985      2.00000
    142       0.8030      2.00000
    143       4.3096      0.00000
    144       4.7690      0.00000
```

```
 k-point     5 :       0.0000    0.0000   -0.5000
  band No.  band energies     occupation
    281       0.9364      1.00000
    282       0.9364      1.00000
    283       1.0167      1.00000
    284       1.0167      1.00000
    285       4.6855      0.00000
    286       4.6855      0.00000
    287       4.7219      0.00000
    288       4.7219      0.00000
 k-point     4 :       0.5000    0.5000    0.0000
  band No.  band energies     occupation
    281       0.5119      1.00000
    282       0.5119      1.00000
    283       0.8081      1.00000
    284       0.8081      1.00000
    285       4.3071      0.00000
    286       4.3071      0.00000
    287       4.7567      0.00000
    288       4.7567      0.00000
```

The gap goes from 4.3096 − 1.0124 = 3.297 eV to 4.3071 − 1.0167 = 3.290 eV, a change of -0.007 eV. Added to HSE06's gap, that gives 3.99 eV. The spectrum below leaves the coupling out.

#### Which transitions are allowed

A transition's oscillator strength along an axis is f = ΔE |r|² / (ħ²/2m), with r the dipole between its two states, read from VASP's file WAVEDER. It is added up over degenerate levels, for one spin. ħ²/2m is 3.810 eV Å². Here and below, physical constants are CODATA's. V1 is the highest filled band and C1 the lowest empty one. Here a transition counts as allowed if f reaches 0.05 along some axis, as forbidden if it stays under 0.001, and as weak in between. These are the lowest at the points of the further run, among those from at most the 11 highest filled bands to at most the 7 lowest empty ones, with r²SCAN+rVV10's own energies.

At (0.333, 0.25, 0):

| ΔE (eV) | From | To | r² along x, y, z (Å²) | f along x | f along y | f along z | Kind |
| --- | --- | --- | --- | --- | --- | --- | --- |
| 3.481 | V1 (F p 35%, Ag d 25%, Sn s 22% and Sn p 14%) | C1 (Sn s 28%, F p 24%, Ag s 15% and Sn p 13%) | 0.0003, 0.0396, 0.0003 | 0.0003 | 0.0362 | 0.0003 | weak |
| 3.686 | V2 (F p 35%, Sn s 26%, Ag d 23% and Sn p 11%) | C1 (Sn s 28%, F p 24%, Ag s 15% and Sn p 13%) | 0.2718, 0.1155, 0.0073 | 0.2629 | 0.1118 | 0.0071 | allowed |
| 3.853 | V3 (F p 37%, Ag d 24%, Sn s 22% and Sn p 11%) | C1 (Sn s 28%, F p 24%, Ag s 15% and Sn p 13%) | 0.0060, 0.0010, 0.4873 | 0.0061 | 0.0010 | 0.4929 | allowed |
| 3.993 | V1 (F p 35%, Ag d 25%, Sn s 22% and Sn p 14%) | C2 (Sn p 51% and F p 25%) | 0.0001, 0.0002, 0.0212 | 0.0001 | 0.0003 | 0.0222 | weak |
| 4.041 | V4 (Ag d 37%, F p 32% and Sn s 14%) | C1 (Sn s 28%, F p 24%, Ag s 15% and Sn p 13%) | 0.0015, 0.0021, 0.3241 | 0.0016 | 0.0022 | 0.3438 | allowed |
| 4.198 | V2 (F p 35%, Sn s 26%, Ag d 23% and Sn p 11%) | C2 (Sn p 51% and F p 25%) | 0.0045, 0.0018, 0.1884 | 0.0049 | 0.0020 | 0.2076 | allowed |
| 4.219 | V1 (F p 35%, Ag d 25%, Sn s 22% and Sn p 14%) | C3 (Sn p 45% and F p 27%) | 0.0000, 0.0001, 0.2022 | 0.0000 | 0.0002 | 0.2239 | allowed |
| 4.365 | V3 (F p 37%, Ag d 24%, Sn s 22% and Sn p 11%) | C2 (Sn p 51% and F p 25%) | 0.1961, 0.0801, 0.0011 | 0.2247 | 0.0918 | 0.0012 | allowed |
| 4.424 | V2 (F p 35%, Sn s 26%, Ag d 23% and Sn p 11%) | C3 (Sn p 45% and F p 27%) | 0.0003, 0.0007, 0.0773 | 0.0003 | 0.0008 | 0.0897 | allowed |
| 4.447 | V5 (F p 38%, Ag d 23%, Sn s 21% and Sn p 17%) | C1 (Sn s 28%, F p 24%, Ag s 15% and Sn p 13%) | 0.0013, 0.0004, 0.2974 | 0.0015 | 0.0004 | 0.3471 | allowed |
| 4.553 | V4 (Ag d 37%, F p 32% and Sn s 14%) | C2 (Sn p 51% and F p 25%) | 0.0153, 0.3529, 0.0003 | 0.0182 | 0.4218 | 0.0003 | allowed |
| 4.591 | V3 (F p 37%, Ag d 24%, Sn s 22% and Sn p 11%) | C3 (Sn p 45% and F p 27%) | 0.0130, 0.3337, 0.0002 | 0.0156 | 0.4022 | 0.0003 | allowed |

At (0, 0, -0.5):

| ΔE (eV) | From | To | r² along x, y, z (Å²) | f along x | f along y | f along z | Kind |
| --- | --- | --- | --- | --- | --- | --- | --- |
| 3.636 | V1 (F p 36%, Sn s 29%, Ag d 19% and Sn p 11%) | C1 (Sn p 44% and F p 24%) | 0.0004, 0.0003, 0.0488 | 0.0004 | 0.0003 | 0.0466 | weak |
| 3.693 | V1 (F p 36%, Sn s 29%, Ag d 19% and Sn p 11%) | C2 (F p 28%, Sn s 25%, Ag s 17% and Sn p 14%) | 0.0310, 0.0110, 0.0021 | 0.0301 | 0.0107 | 0.0021 | weak |
| 3.720 | V1 (F p 36%, Sn s 29%, Ag d 19% and Sn p 11%) | C3 (Sn p 45% and F p 27%) | 0.0000, 0.0000, 0.0010 | 0.0000 | 0.0000 | 0.0009 | forbidden |
| 3.721 | V2 (F p 36%, Ag d 24%, Sn s 22% and Sn p 14%) | C1 (Sn p 44% and F p 24%) | 0.0005, 0.0008, 0.0014 | 0.0005 | 0.0008 | 0.0014 | weak |
| 3.779 | V2 (F p 36%, Ag d 24%, Sn s 22% and Sn p 14%) | C2 (F p 28%, Sn s 25%, Ag s 17% and Sn p 14%) | 0.0121, 0.0251, 0.0006 | 0.0120 | 0.0249 | 0.0006 | weak |
| 3.805 | V2 (F p 36%, Ag d 24%, Sn s 22% and Sn p 14%) | C3 (Sn p 45% and F p 27%) | 0.0000, 0.0001, 0.1924 | 0.0000 | 0.0001 | 0.1921 | allowed |
| 4.329 | V3 (Ag d 37%, F p 31%, Sn s 12% and Sn p 11%) | C1 (Sn p 44% and F p 24%) | 0.3194, 0.7585, 0.0001 | 0.3628 | 0.8618 | 0.0001 | allowed |
| 4.386 | V3 (Ag d 37%, F p 31%, Sn s 12% and Sn p 11%) | C2 (F p 28%, Sn s 25%, Ag s 17% and Sn p 14%) | 0.0208, 0.0257, 0.0029 | 0.0239 | 0.0296 | 0.0033 | weak |
| 4.413 | V3 (Ag d 37%, F p 31%, Sn s 12% and Sn p 11%) | C3 (Sn p 45% and F p 27%) | 0.3719, 0.2936, 0.0000 | 0.4308 | 0.3401 | 0.0000 | allowed |
| 4.431 | V4 (F p 37%, Sn s 30%, Sn p 16% and Ag d 13%) | C1 (Sn p 44% and F p 24%) | 0.5156, 0.1083, 0.0022 | 0.5997 | 0.1260 | 0.0026 | allowed |
| 4.480 | V1 (F p 36%, Sn s 29%, Ag d 19% and Sn p 11%) | C4 (Sn p 39% and F p 28%) | 1.1336, 0.5042, 0.0000 | 1.3328 | 0.5929 | 0.0000 | allowed |
| 4.489 | V4 (F p 37%, Sn s 30%, Sn p 16% and Ag d 13%) | C2 (F p 28%, Sn s 25%, Ag s 17% and Sn p 14%) | 0.0301, 0.0020, 0.0389 | 0.0354 | 0.0024 | 0.0459 | weak |

At (0.5, 0.5, 0):

| ΔE (eV) | From | To | r² along x, y, z (Å²) | f along x | f along y | f along z | Kind |
| --- | --- | --- | --- | --- | --- | --- | --- |
| 3.479 | V1 (F p 34%, Ag d 25%, Sn s 22% and Sn p 14%) | C1 (Sn s 30%, F p 25%, Ag s 14% and Sn p 13%) | 0.0066, 0.0168, 0.0001 | 0.0060 | 0.0154 | 0.0001 | weak |
| 3.783 | V2 (F p 39%, Sn s 24% and Ag d 23%) | C1 (Sn s 30%, F p 25%, Ag s 14% and Sn p 13%) | 0.0173, 0.0064, 0.6742 | 0.0171 | 0.0064 | 0.6695 | allowed |
| 3.917 | V1 (F p 34%, Ag d 25%, Sn s 22% and Sn p 14%) | C2 (Sn p 50% and F p 24%) | 0.0000, 0.0005, 0.0003 | 0.0000 | 0.0005 | 0.0003 | forbidden |
| 3.943 | V3 (F p 30%, Ag d 28% and Sn s 25%) | C1 (Sn s 30%, F p 25%, Ag s 14% and Sn p 13%) | 0.0037, 0.0020, 0.0037 | 0.0038 | 0.0021 | 0.0039 | weak |
| 3.993 | V4 (Ag d 43%, F p 29% and Sn s 11%) | C1 (Sn s 30%, F p 25%, Ag s 14% and Sn p 13%) | 0.0002, 0.0020, 0.0026 | 0.0002 | 0.0021 | 0.0028 | weak |
| 4.221 | V2 (F p 39%, Sn s 24% and Ag d 23%) | C2 (Sn p 50% and F p 24%) | 0.4879, 0.1999, 0.0006 | 0.5406 | 0.2215 | 0.0007 | allowed |
| 4.381 | V3 (F p 30%, Ag d 28% and Sn s 25%) | C2 (Sn p 50% and F p 24%) | 0.0010, 0.0006, 0.1974 | 0.0012 | 0.0007 | 0.2270 | allowed |
| 4.431 | V4 (Ag d 43%, F p 29% and Sn s 11%) | C2 (Sn p 50% and F p 24%) | 0.0183, 0.0842, 0.0001 | 0.0213 | 0.0980 | 0.0001 | allowed |
| 4.447 | V5 (F p 37%, Sn s 22%, Ag d 21% and Sn p 18%) | C1 (Sn s 30%, F p 25%, Ag s 14% and Sn p 13%) | 0.0025, 0.0011, 0.3001 | 0.0029 | 0.0013 | 0.3503 | allowed |
| 4.546 | V1 (F p 34%, Ag d 25%, Sn s 22% and Sn p 14%) | C3 (Sn p 46% and F p 24%) | 0.0918, 0.2150, 0.2748 | 0.1095 | 0.2566 | 0.3279 | allowed |
| 4.560 | V1 (F p 34%, Ag d 25%, Sn s 22% and Sn p 14%) | C4 (Sn p 50% and F p 23%) | 0.1352, 0.2858, 0.1222 | 0.1618 | 0.3421 | 0.1462 | allowed |
| 4.796 | V6 (F p 44% and Ag d 37%) | C1 (Sn s 30%, F p 25%, Ag s 14% and Sn p 13%) | 0.1598, 0.0711, 0.0025 | 0.2012 | 0.0896 | 0.0031 | allowed |

At Γ:

| ΔE (eV) | From | To | r² along x, y, z (Å²) | f along x | f along y | f along z | Kind |
| --- | --- | --- | --- | --- | --- | --- | --- |
| 3.528 | V1 (F p 35%, Sn s 30%, Ag d 19% and Sn p 11%) | C1 (Sn s 24%, F p 23%, Ag s 17% and Sn p 12%) | 0.0007, 0.0009, 0.0004 | 0.0006 | 0.0009 | 0.0004 | forbidden |
| 3.571 | V2 (F p 36%, Ag d 24%, Sn s 22% and Sn p 14%) | C1 (Sn s 24%, F p 23%, Ag s 17% and Sn p 12%) | 0.0093, 0.0156, 0.0000 | 0.0087 | 0.0146 | 0.0000 | weak |
| 3.687 | V1 (F p 35%, Sn s 30%, Ag d 19% and Sn p 11%) | C2 (Sn p 46% and F p 23%) | 0.0003, 0.0000, 0.0580 | 0.0003 | 0.0000 | 0.0561 | allowed |
| 3.730 | V2 (F p 36%, Ag d 24%, Sn s 22% and Sn p 14%) | C2 (Sn p 46% and F p 23%) | 0.0001, 0.0002, 0.0004 | 0.0001 | 0.0002 | 0.0004 | forbidden |
| 3.760 | V1 (F p 35%, Sn s 30%, Ag d 19% and Sn p 11%) | C3 (Sn p 45% and F p 27%) | 0.0000, 0.0000, 0.0027 | 0.0000 | 0.0000 | 0.0026 | weak |
| 3.803 | V2 (F p 36%, Ag d 24%, Sn s 22% and Sn p 14%) | C3 (Sn p 45% and F p 27%) | 0.0000, 0.0000, 0.1931 | 0.0000 | 0.0000 | 0.1928 | allowed |
| 4.173 | V3 (Ag d 35%, F p 32%, Sn s 14% and Sn p 12%) | C1 (Sn s 24%, F p 23%, Ag s 17% and Sn p 12%) | 0.0013, 0.0063, 0.0647 | 0.0014 | 0.0069 | 0.0709 | allowed |
| 4.205 | V4 (F p 38%, Sn s 26%, Ag d 18% and Sn p 14%) | C1 (Sn s 24%, F p 23%, Ag s 17% and Sn p 12%) | 0.0030, 0.0000, 0.4894 | 0.0033 | 0.0000 | 0.5402 | allowed |
| 4.332 | V3 (Ag d 35%, F p 32%, Sn s 14% and Sn p 12%) | C2 (Sn p 46% and F p 23%) | 0.1831, 0.8594, 0.0004 | 0.2082 | 0.9771 | 0.0004 | allowed |
| 4.364 | V4 (F p 38%, Sn s 26%, Ag d 18% and Sn p 14%) | C2 (Sn p 46% and F p 23%) | 0.4681, 0.0016, 0.0025 | 0.5362 | 0.0018 | 0.0029 | allowed |
| 4.405 | V3 (Ag d 35%, F p 32%, Sn s 14% and Sn p 12%) | C3 (Sn p 45% and F p 27%) | 0.2911, 0.3328, 0.0000 | 0.3366 | 0.3848 | 0.0000 | allowed |
| 4.437 | V4 (F p 38%, Sn s 26%, Ag d 18% and Sn p 14%) | C3 (Sn p 45% and F p 27%) | 0.2917, 0.1165, 0.0000 | 0.3397 | 0.1356 | 0.0000 | allowed |

The lowest transition, at (0.5, 0.5, 0), goes from F p 34%, Ag d 25%, Sn s 22% and Sn p 14% to Sn s 30%, F p 25%, Ag s 14% and Sn p 13%. It is weak, with f = 0.015 along y. The lowest allowed one at the points listed lies 0.207 eV higher, at (0.333, 0.25, 0).

#### The spectrum

These are rows of VASP's imaginary part, every 0.1 eV and then every 0.5, on the 3×4×2 mesh, from just under the gap, before any shift.

```
  frequency dependent IMAGINARY DIELECTRIC FUNCTION (independent particle, no local field effects) density-density
     E(ev)      X         Y         Z        XY        YZ        ZX
    3.200000    0.000000    0.000000    0.000000    0.000000    0.000000    0.000000
    3.300000    0.000000    0.000000    0.000000    0.000000    0.000000    0.000000
    3.400000    0.000000    0.000000    0.000000    0.000000    0.000000    0.000000
    3.500000    0.005041    0.010827    0.004047   -0.001435    0.000189    0.000486
    3.600000    0.149807    0.134649    0.138727   -0.009403    0.002754    0.010617
    3.700000    0.729132    0.283882    0.370632    0.240871    0.006959    0.016745
    3.800000    0.816618    0.472740    0.522681    0.255214   -0.006327   -0.008904
    3.900000    1.033086    0.922401    1.014607   -0.043110    0.026522    0.025035
    4.000000    1.458982    2.382007    1.730754   -0.866827    0.012911    0.011746
    4.100000    1.771356    2.403239    2.492711   -1.037174    0.002019    0.024779
    4.200000    2.911561    2.859698    3.014400    0.010921   -0.075839   -0.074435
    4.300000    1.918117    1.801841    3.223152   -0.480175   -0.075130   -0.072880
    4.400000    4.690731    5.655498    4.134550   -0.326732    0.091542    0.160834
    4.500000    6.484415    6.048626    4.821093    0.962143    0.017617    0.103045
    4.600000    2.505431    2.048922    2.913754    0.099779    0.101603    0.138434
    4.700000    2.679454    2.687366    3.354199    0.504934    0.036564   -0.018255
    4.800000    5.789147    5.582664    4.123398    0.209545   -0.225723   -0.127496
    4.900000    3.514602    2.783978    6.121442    0.524887    0.001870   -0.175547
    5.000000    2.553702    2.319781    3.237286    0.327228   -0.085444   -0.057034
    5.100000    2.476842    2.655836    3.744495    0.233213   -0.087424   -0.092763
    5.200000    2.581019    2.664450    2.389675    0.293919   -0.047110   -0.135041
    5.300000    3.622363    3.279453    1.652546    0.429592   -0.016348   -0.056675
    5.400000    4.313482    4.036869    3.658941    0.485711    0.021116    0.062781
    5.500000    3.096726    2.492283    2.468191    0.677322    0.026626    0.073523
    5.600000    3.010532    1.683388    5.729878    1.010954    0.084671    0.088636
    5.700000    2.350697    1.360666    1.517910    0.812879    0.101855    0.121571
    5.800000    1.126295    0.996636    1.416612    0.080927    0.015716    0.010871
    5.900000    1.038136    1.125074    1.494379    0.043999   -0.018694   -0.012868
    6.000000    1.291261    1.656071    3.342994   -0.261113   -0.072132   -0.102686
    6.100000    1.864591    1.951534    2.920815   -0.041214    0.002066   -0.008176
    6.200000    1.044758    1.091874    2.016437   -0.173626    0.047489    0.049053
    6.300000    1.451718    1.370326    4.336700   -0.045678    0.141227    0.177071
    6.400000    1.591572    1.938214    1.728493   -0.367766   -0.007248   -0.026723
    6.500000    2.308464    2.472716    2.064536    0.469362   -0.063377    0.167219
    6.600000    1.926705    2.231157    1.953841   -0.335178   -0.012341    0.069955
    6.700000    1.521916    1.852158    1.993159   -0.244080    0.000100    0.037164
    6.800000    1.652733    1.947881    2.455910   -0.135168    0.034268   -0.015302
    6.900000    1.181825    1.342492    2.374826   -0.250656    0.064374    0.006411
    7.000000    1.379462    1.651055    2.982011   -0.359892    0.015416   -0.005562
    7.100000    1.228878    1.284329    2.460355   -0.299221   -0.024385   -0.034970
    7.200000    1.269530    1.468559    2.299162   -0.294663   -0.044835   -0.040063
    7.300000    1.319750    1.490512    1.661055   -0.281571    0.009797    0.020319
    7.400000    1.469488    1.690852    1.485937   -0.266141   -0.002020    0.014404
    7.500000    1.074545    1.253606    1.643089   -0.059498   -0.008073   -0.003479
    7.600000    1.265674    1.286410    1.179872   -0.104253    0.032238    0.003244
    7.700000    1.252882    1.549764    1.074084   -0.185495    0.001813   -0.000635
    7.800000    1.266237    1.260318    1.122073   -0.013699   -0.012903   -0.013298
    7.900000    1.371016    1.335001    1.346657    0.039445   -0.006840    0.017428
    8.000000    1.777895    1.628520    1.570993    0.054878   -0.011404    0.015716
    8.100000    1.245570    1.200932    2.104830    0.098542   -0.009821   -0.017058
    8.200000    1.621592    1.601788    2.267832   -0.070221    0.013959   -0.001445
    8.300000    1.986943    2.156929    2.295588   -0.273733    0.001902    0.007020
    8.400000    1.413150    1.476639    1.936126    0.032356   -0.011605    0.000124
    8.500000    1.490119    1.367191    1.862032    0.165694   -0.000467   -0.016051
    8.600000    1.503313    1.545060    1.391855    0.063041    0.000636   -0.007071
    8.700000    1.505081    1.365254    1.404856    0.089972   -0.021056   -0.012448
    8.800000    1.623400    1.453736    1.487516    0.080237    0.028728   -0.000522
    8.900000    1.265191    1.330032    1.532176    0.038752    0.021340    0.009758
    9.000000    1.535024    1.884348    1.552112   -0.354373    0.005015    0.009217
    9.100000    1.407045    1.544567    1.493962   -0.179748   -0.023840   -0.005167
    9.200000    1.565814    1.609981    1.307354   -0.086258   -0.010074    0.031006
    9.300000    1.586894    1.662377    1.175551    0.127084   -0.009710   -0.007381
    9.400000    1.482972    1.487066    1.354380    0.115222    0.001332   -0.008529
    9.500000    1.171520    1.141138    1.296988   -0.051219    0.013081   -0.004181
    9.600000    1.352191    1.193949    1.398308    0.094279   -0.013828    0.005793
    9.700000    1.146318    1.005708    1.319448    0.085508    0.024320    0.006055
    9.800000    1.104161    1.038990    1.330836    0.043640    0.027686    0.006647
    9.900000    1.243567    1.306459    1.343191   -0.081113    0.019773   -0.024170
   10.000000    1.185682    1.183657    1.153291    0.046988   -0.029470   -0.014504
   10.100000    1.133328    1.209242    1.297015   -0.056564   -0.011574    0.011529
   10.200000    1.110652    1.123611    0.902082   -0.109108    0.012556   -0.002761
   10.300000    1.293852    1.276358    1.011676    0.025114   -0.015774    0.017282
   10.400000    1.101402    1.044696    0.946605    0.112282   -0.019630    0.004947
   10.500000    1.059247    1.010338    1.066010    0.084479    0.013971   -0.010141
   10.600000    0.992910    1.084330    1.018904   -0.077745    0.021125   -0.012558
   10.700000    1.053323    1.021793    1.150571    0.017490    0.001861   -0.005583
   10.800000    1.291486    1.081930    1.193909    0.093586   -0.017370    0.016058
   10.900000    1.331122    1.247773    1.294674    0.069406    0.000167   -0.010164
   11.000000    1.313785    1.319995    1.198084   -0.044240    0.008704   -0.006366
   11.100000    1.259958    1.299947    1.119228    0.126612   -0.028874   -0.043518
   11.200000    1.101606    1.009096    1.214436    0.078882   -0.004136    0.017004
   11.300000    0.993176    1.000717    1.260555    0.025176    0.029268    0.027722
   11.400000    1.066348    1.021080    1.299541    0.004446    0.020751   -0.002667
   11.500000    1.057048    0.983986    1.161699   -0.038535   -0.001155   -0.003920
   11.600000    0.927354    0.986268    1.011997    0.018874   -0.006022   -0.024418
   11.700000    0.882310    0.958536    0.965271   -0.017069    0.005152   -0.002165
   11.800000    0.925708    0.947070    0.830460    0.028798   -0.001015    0.020955
   11.900000    0.902245    0.914595    0.837556   -0.035049    0.013590   -0.010606
   12.000000    0.967657    0.957422    0.753046    0.021830   -0.007264   -0.006389
   12.100000    0.859678    0.864797    0.730821   -0.058853   -0.008637    0.008119
   12.200000    0.875796    0.826280    0.749091    0.004370    0.002144    0.009990
   12.300000    1.068312    0.971655    0.826873    0.114402    0.005476   -0.004762
   12.400000    1.068283    1.045897    1.030622   -0.042838   -0.002065   -0.022709
   12.500000    0.927382    1.033673    1.057060   -0.080083   -0.003284   -0.003340
   12.600000    0.954941    1.141728    1.011731   -0.051597    0.001705   -0.002210
   12.700000    0.975732    1.024643    1.020825   -0.029113   -0.007633    0.001680
   12.800000    0.988887    0.963518    0.988153    0.003771    0.011809    0.011909
   12.900000    1.044875    0.943493    1.113968    0.024981   -0.010963    0.002401
   13.000000    1.016989    0.948337    1.294799    0.035267    0.000506    0.014820
   13.100000    1.083585    1.130129    1.136322    0.059589    0.003178   -0.009845
   13.200000    0.981183    1.064940    1.206145   -0.020116    0.007896   -0.007362
   13.300000    0.955749    1.063559    1.184765    0.008251    0.014563   -0.004929
   13.400000    1.011471    1.107975    1.206821   -0.029355    0.040913    0.000417
   13.500000    1.126009    1.070335    1.258893    0.015793    0.005618   -0.004381
   14.000000    1.294235    1.192681    1.034143    0.011180    0.008180    0.011972
   14.500000    1.201235    1.126580    0.898152   -0.003496   -0.018111   -0.035459
   15.000000    1.001950    0.924937    0.790970    0.014358    0.000250   -0.012895
   15.500000    1.078657    0.907823    0.744933    0.043306    0.030236    0.007397
   16.000000    0.884997    0.881373    0.733322    0.064950    0.002462   -0.019745
   16.500000    0.853583    0.806289    0.690112    0.000364    0.005219   -0.007560
   17.000000    1.205830    1.117759    1.127598   -0.115650    0.024357    0.007517
   17.500000    0.932416    1.008437    0.918466   -0.147367   -0.014404    0.024447
   18.000000    0.866119    0.894904    0.794800   -0.040712   -0.001893   -0.009864
   18.500000    1.376484    1.339413    1.204122   -0.019951    0.021248   -0.001449
   19.000000    1.112445    1.300442    1.225536    0.040402    0.021859    0.000133
   19.500000    1.417599    1.615473    1.313783    0.290503    0.037073    0.004094
   20.000000    1.373267    1.246303    1.622793    0.004710    0.005960    0.027045
   20.500000    0.928437    0.857914    0.913338   -0.085677    0.009532   -0.005940
   21.000000    1.007820    1.087218    1.241872    0.033532   -0.012461   -0.005585
   21.500000    1.227453    1.321505    1.138180   -0.089183   -0.022573    0.002508
   22.000000    1.074217    1.006255    1.083218    0.042887    0.037225    0.051837
   22.500000    0.782294    0.809526    0.840993   -0.033992    0.002713    0.009786
   23.000000    0.822964    0.864850    0.804253   -0.038014   -0.000525   -0.009384
   23.500000    0.779969    0.821272    0.809216   -0.048582    0.001284   -0.005543
   24.000000    0.955879    1.001420    0.715764    0.036358    0.004643    0.001482
```

Every transition under 30 eV was moved up by the 0.734 eV that brings the gap to HSE06's, with its dipole kept, and ε₁ was found again. That takes the mean static permittivity from 3.07 to 2.88, with principal values from 2.83 to 2.96.

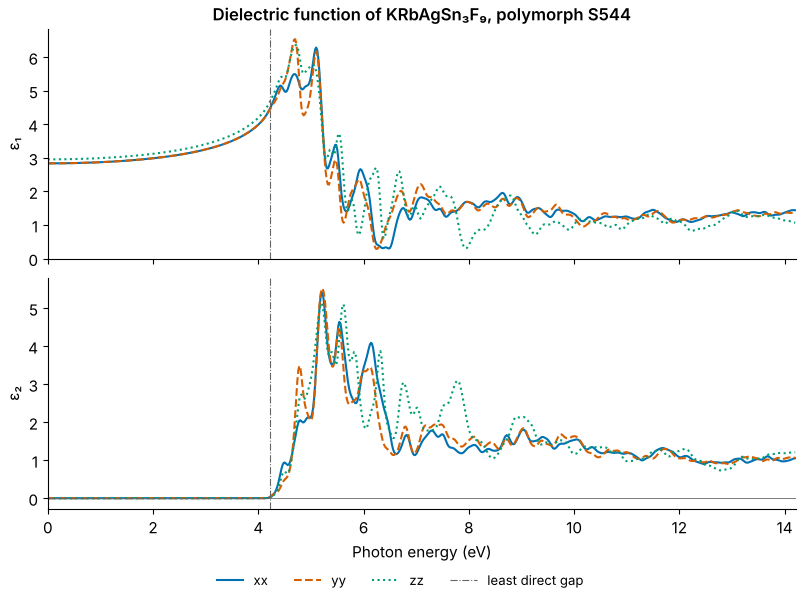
The real (top) and imaginary (bottom) diagonal parts of the dielectric tensor from independent transitions in r²SCAN+rVV10, moved up by 0.73 eV to HSE06's gap, smoothed by 0.05 eV.

The table gives the tensor that results, in the axes above, each value as a mean over 0.02 eV. The complex index is n + ik = √ε, the absorption coefficient is α = 4πk/λ, and the reflectance face on is |(√ε − 1)/(√ε + 1)|². In the table n, k and α are those of the mean of the tensor's diagonal, and R is the mean over its three principal polarisations.

| Energy (eV) | ε₁ xx | ε₁ yy | ε₁ zz | ε₁ xy | ε₁ xz | ε₁ yz | ε₂ xx | ε₂ yy | ε₂ zz | ε₂ xy | ε₂ xz | ε₂ yz | n | k | α (1/µm) | R (%) |
| --- | --- | --- | --- | --- | --- | --- | --- | --- | --- | --- | --- | --- | --- | --- | --- | --- |
| 0.0 | 2.84 | 2.84 | 2.96 | -0.01 | 0.00 | 0.00 | 0.00 | 0.00 | 0.00 | 0.00 | 0.00 | 0.00 | 1.696 | 0.000 | 0.00 | 6.7 |
| 0.5 | 2.84 | 2.84 | 2.96 | -0.01 | 0.00 | 0.00 | 0.00 | 0.00 | 0.00 | 0.00 | 0.00 | 0.00 | 1.698 | 0.000 | 0.00 | 6.7 |
| 1.0 | 2.87 | 2.87 | 2.99 | -0.01 | 0.00 | 0.00 | 0.00 | 0.00 | 0.00 | 0.00 | 0.00 | 0.00 | 1.706 | 0.000 | 0.00 | 6.8 |
| 1.5 | 2.92 | 2.92 | 3.04 | -0.01 | 0.00 | 0.00 | 0.00 | 0.00 | 0.00 | 0.00 | 0.00 | 0.00 | 1.720 | 0.000 | 0.00 | 7.0 |
| 2.0 | 2.99 | 2.99 | 3.12 | -0.01 | 0.00 | 0.00 | 0.00 | 0.00 | 0.00 | 0.00 | 0.00 | 0.00 | 1.741 | 0.000 | 0.00 | 7.3 |
| 2.5 | 3.09 | 3.09 | 3.24 | -0.01 | 0.00 | 0.00 | 0.00 | 0.00 | 0.00 | 0.00 | 0.00 | 0.00 | 1.772 | 0.000 | 0.00 | 7.8 |
| 3.0 | 3.25 | 3.25 | 3.41 | -0.01 | 0.00 | 0.00 | 0.00 | 0.00 | 0.00 | 0.00 | 0.00 | 0.00 | 1.818 | 0.000 | 0.00 | 8.4 |
| 3.3 | 3.39 | 3.39 | 3.56 | -0.01 | 0.00 | 0.00 | 0.00 | 0.00 | 0.00 | 0.00 | 0.00 | 0.00 | 1.856 | 0.000 | 0.00 | 9.0 |
| 3.4 | 3.44 | 3.44 | 3.62 | -0.02 | 0.00 | 0.00 | 0.00 | 0.00 | 0.00 | 0.00 | 0.00 | 0.00 | 1.871 | 0.000 | 0.00 | 9.2 |
| 3.5 | 3.50 | 3.51 | 3.68 | -0.02 | 0.00 | 0.00 | 0.00 | 0.00 | 0.00 | 0.00 | 0.00 | 0.00 | 1.888 | 0.000 | 0.00 | 9.5 |
| 3.6 | 3.57 | 3.58 | 3.76 | -0.02 | 0.00 | 0.00 | 0.00 | 0.00 | 0.00 | 0.00 | 0.00 | 0.00 | 1.907 | 0.000 | 0.00 | 9.7 |
| 3.7 | 3.65 | 3.66 | 3.84 | -0.02 | 0.00 | 0.00 | 0.00 | 0.00 | 0.00 | 0.00 | 0.00 | 0.00 | 1.928 | 0.000 | 0.00 | 10.0 |
| 3.8 | 3.75 | 3.75 | 3.94 | -0.03 | 0.00 | 0.00 | 0.00 | 0.00 | 0.00 | 0.00 | 0.00 | 0.00 | 1.952 | 0.000 | 0.00 | 10.4 |
| 3.9 | 3.85 | 3.86 | 4.06 | -0.03 | 0.00 | 0.00 | 0.00 | 0.00 | 0.00 | 0.00 | 0.00 | 0.00 | 1.980 | 0.000 | 0.00 | 10.8 |
| 4.0 | 3.99 | 3.99 | 4.19 | -0.04 | 0.00 | 0.00 | 0.00 | 0.00 | 0.00 | 0.00 | 0.00 | 0.00 | 2.014 | 0.000 | 0.00 | 11.3 |
| 4.1 | 4.15 | 4.15 | 4.36 | -0.04 | 0.00 | 0.00 | 0.00 | 0.00 | 0.00 | 0.00 | 0.00 | 0.00 | 2.055 | 0.000 | 0.00 | 11.9 |
| 4.2 | 4.38 | 4.38 | 4.60 | -0.05 | 0.01 | 0.00 | 0.00 | 0.00 | 0.00 | 0.00 | 0.00 | 0.00 | 2.110 | 0.000 | 0.00 | 12.7 |
| 4.3 | 4.74 | 4.64 | 4.94 | -0.03 | 0.01 | 0.00 | 0.10 | 0.20 | 0.10 | -0.03 | 0.01 | 0.00 | 2.185 | 0.030 | 1.33 | 13.8 |
| 4.4 | 5.23 | 5.00 | 5.36 | 0.10 | 0.00 | 0.00 | 0.40 | 0.15 | 0.22 | 0.06 | 0.01 | 0.01 | 2.280 | 0.056 | 2.51 | 15.3 |
| 4.5 | 4.74 | 5.17 | 5.03 | -0.46 | 0.00 | 0.00 | 1.08 | 0.55 | 0.84 | 0.45 | 0.00 | 0.00 | 2.239 | 0.185 | 8.42 | 15.0 |
| 4.6 | 5.29 | 5.91 | 6.01 | -0.75 | 0.02 | 0.02 | 0.76 | 0.62 | 0.53 | 0.10 | 0.00 | 0.01 | 2.399 | 0.133 | 6.20 | 17.0 |
| 4.7 | 5.46 | 6.78 | 6.25 | -1.07 | 0.00 | -0.02 | 1.54 | 1.66 | 1.49 | -0.67 | 0.00 | 0.04 | 2.502 | 0.312 | 14.87 | 18.8 |
| 4.8 | 4.73 | 3.76 | 5.61 | 0.54 | 0.02 | -0.03 | 2.23 | 3.91 | 3.62 | -1.66 | 0.01 | 0.00 | 2.282 | 0.713 | 34.70 | 20.1 |
| 4.9 | 5.41 | 4.57 | 5.72 | 0.84 | -0.03 | -0.05 | 1.97 | 2.24 | 2.38 | -0.66 | 0.00 | -0.02 | 2.336 | 0.470 | 23.36 | 18.0 |
| 5.0 | 5.21 | 4.84 | 5.66 | 0.59 | 0.01 | 0.01 | 1.90 | 1.79 | 3.03 | -0.48 | -0.05 | -0.07 | 2.338 | 0.479 | 24.26 | 17.9 |
| 5.1 | 6.91 | 7.06 | 5.88 | 0.99 | 0.22 | 0.15 | 3.13 | 2.76 | 4.71 | -0.67 | 0.05 | -0.02 | 2.656 | 0.665 | 34.37 | 23.5 |
| 5.2 | 4.47 | 4.12 | 4.11 | 0.72 | -0.06 | -0.05 | 5.95 | 5.55 | 6.25 | 1.02 | 0.26 | 0.17 | 2.399 | 1.234 | 65.01 | 26.4 |
| 5.3 | 2.37 | 1.86 | 1.98 | -0.06 | -0.11 | 0.06 | 3.90 | 4.69 | 3.58 | -0.87 | 0.09 | 0.04 | 1.820 | 1.114 | 59.86 | 20.6 |
| 5.4 | 2.82 | 2.46 | 3.24 | 0.58 | -0.19 | -0.15 | 4.27 | 4.11 | 5.27 | 1.21 | 0.03 | 0.13 | 2.025 | 1.123 | 61.48 | 21.8 |
| 5.5 | 4.40 | 3.89 | 4.11 | 0.16 | -0.16 | -0.20 | 4.62 | 4.65 | 3.10 | 0.59 | -0.10 | -0.11 | 2.233 | 0.923 | 51.45 | 20.9 |
| 5.6 | 1.27 | 0.45 | 3.32 | 0.37 | -0.04 | 0.06 | 3.85 | 3.42 | 5.75 | 0.39 | -0.17 | -0.06 | 1.780 | 1.219 | 69.18 | 23.7 |
| 5.7 | 1.05 | 1.53 | 1.04 | -0.02 | -0.04 | -0.07 | 2.61 | 2.23 | 3.38 | 0.17 | -0.05 | -0.08 | 1.449 | 0.945 | 54.58 | 15.9 |
| 5.8 | 1.79 | 2.06 | 2.19 | -0.01 | -0.01 | 0.05 | 2.61 | 2.63 | 3.67 | 0.23 | -0.11 | -0.14 | 1.673 | 0.887 | 52.14 | 15.5 |
| 5.9 | 2.65 | 2.42 | 0.44 | 0.11 | 0.01 | 0.05 | 2.36 | 2.53 | 2.44 | 0.31 | -0.12 | -0.04 | 1.564 | 0.781 | 46.70 | 14.7 |
| 6.0 | 2.29 | 1.60 | 1.20 | 0.28 | 0.14 | 0.09 | 3.20 | 3.11 | 1.82 | 0.25 | -0.09 | -0.03 | 1.563 | 0.867 | 52.72 | 14.6 |
| 6.1 | 2.14 | 1.62 | 2.67 | 0.19 | 0.14 | 0.07 | 3.87 | 3.36 | 1.88 | 0.57 | -0.02 | 0.01 | 1.713 | 0.887 | 54.85 | 16.2 |
| 6.2 | 0.23 | 0.16 | 2.54 | 0.15 | 0.12 | 0.06 | 3.87 | 3.03 | 2.29 | 0.62 | 0.03 | 0.02 | 1.448 | 1.058 | 66.47 | 20.5 |
| 6.3 | 0.77 | 0.56 | 3.14 | -0.15 | 0.07 | 0.08 | 2.95 | 1.86 | 4.74 | 1.04 | 0.11 | 0.04 | 1.582 | 1.006 | 64.25 | 17.8 |
| 6.4 | 0.44 | 0.92 | 0.24 | -0.59 | -0.01 | 0.02 | 2.06 | 1.20 | 1.65 | 0.76 | 0.12 | 0.08 | 1.062 | 0.772 | 50.05 | 13.3 |
| 6.5 | 0.00 | 1.10 | 1.06 | -1.05 | -0.10 | -0.08 | 1.83 | 1.28 | 1.89 | 0.49 | 0.07 | 0.06 | 1.125 | 0.740 | 48.77 | 14.8 |
| 6.6 | 0.88 | 1.65 | 2.12 | -0.66 | -0.08 | -0.07 | 1.13 | 1.17 | 1.52 | -0.01 | 0.01 | 0.00 | 1.334 | 0.478 | 31.97 | 7.7 |
| 6.7 | 1.36 | 2.08 | 2.93 | -0.78 | -0.07 | -0.03 | 1.25 | 1.46 | 3.19 | -0.10 | -0.08 | -0.06 | 1.584 | 0.621 | 42.20 | 10.8 |
| 6.8 | 1.42 | 1.57 | 1.45 | -0.33 | 0.10 | 0.08 | 1.76 | 2.17 | 2.97 | -0.34 | -0.09 | -0.04 | 1.451 | 0.792 | 54.58 | 12.5 |
| 6.9 | 0.97 | 1.35 | 1.29 | -0.45 | 0.06 | 0.05 | 1.13 | 1.11 | 2.06 | -0.10 | 0.03 | 0.04 | 1.240 | 0.577 | 40.37 | 7.9 |
| 7.0 | 1.68 | 2.01 | 1.93 | -0.34 | 0.01 | 0.00 | 1.07 | 1.15 | 2.53 | -0.20 | 0.08 | 0.07 | 1.470 | 0.539 | 38.22 | 8.1 |
| 7.1 | 1.84 | 2.30 | 1.15 | -0.32 | 0.00 | -0.01 | 1.52 | 1.77 | 1.74 | -0.34 | -0.05 | -0.01 | 1.448 | 0.578 | 41.59 | 8.9 |
| 7.2 | 1.84 | 1.80 | 1.57 | 0.04 | 0.05 | -0.01 | 1.56 | 1.90 | 1.82 | -0.24 | -0.01 | 0.01 | 1.451 | 0.606 | 44.25 | 9.0 |
| 7.3 | 1.60 | 1.97 | 1.79 | -0.43 | 0.04 | 0.00 | 1.86 | 1.89 | 1.74 | -0.06 | 0.03 | -0.02 | 1.473 | 0.622 | 46.02 | 9.6 |
| 7.4 | 1.40 | 1.61 | 2.12 | -0.20 | -0.03 | 0.02 | 1.48 | 1.82 | 1.72 | -0.26 | 0.02 | 0.00 | 1.432 | 0.585 | 43.90 | 8.6 |
| 7.5 | 1.53 | 1.52 | 2.04 | -0.12 | -0.03 | 0.04 | 1.88 | 2.01 | 2.50 | -0.14 | -0.01 | -0.01 | 1.488 | 0.716 | 54.47 | 11.2 |
| 7.6 | 1.26 | 1.27 | 1.79 | -0.16 | 0.00 | 0.03 | 1.34 | 1.62 | 2.42 | -0.37 | 0.00 | 0.04 | 1.368 | 0.656 | 50.51 | 9.3 |
| 7.7 | 1.39 | 1.49 | 1.80 | -0.15 | -0.03 | -0.05 | 1.40 | 1.70 | 3.07 | -0.41 | 0.01 | 0.05 | 1.440 | 0.715 | 55.81 | 10.6 |
| 7.8 | 1.49 | 1.44 | 1.03 | 0.01 | -0.03 | -0.05 | 1.16 | 1.38 | 3.58 | -0.39 | -0.01 | 0.01 | 1.369 | 0.746 | 58.94 | 11.1 |
| 7.9 | 1.69 | 1.67 | 0.28 | 0.07 | 0.02 | -0.02 | 1.12 | 1.26 | 2.52 | -0.24 | -0.05 | -0.06 | 1.274 | 0.642 | 51.40 | 10.4 |
| 8.0 | 1.65 | 1.66 | 0.42 | 0.11 | 0.04 | 0.02 | 1.36 | 1.53 | 1.65 | -0.30 | 0.01 | 0.00 | 1.264 | 0.597 | 48.42 | 9.3 |
| 8.1 | 1.66 | 1.61 | 0.74 | 0.17 | 0.00 | 0.00 | 1.43 | 1.70 | 1.45 | -0.25 | 0.03 | 0.00 | 1.296 | 0.587 | 48.22 | 8.4 |
| 8.2 | 1.43 | 1.37 | 0.89 | 0.22 | -0.01 | 0.00 | 1.24 | 1.41 | 1.40 | -0.11 | 0.01 | 0.00 | 1.236 | 0.545 | 45.30 | 7.1 |
| 8.3 | 1.71 | 1.56 | 0.77 | 0.10 | 0.00 | 0.01 | 1.24 | 1.35 | 1.35 | -0.03 | -0.01 | 0.01 | 1.271 | 0.517 | 43.47 | 6.9 |
| 8.4 | 1.61 | 1.61 | 1.00 | 0.07 | 0.00 | -0.02 | 1.30 | 1.48 | 1.03 | -0.11 | 0.00 | 0.02 | 1.285 | 0.494 | 42.04 | 6.1 |
| 8.5 | 1.78 | 1.49 | 1.50 | 0.22 | 0.00 | -0.02 | 1.26 | 1.45 | 1.08 | -0.15 | -0.01 | -0.01 | 1.345 | 0.471 | 40.54 | 6.1 |
| 8.6 | 1.94 | 1.75 | 1.75 | 0.14 | 0.02 | 0.00 | 1.24 | 1.21 | 1.27 | 0.05 | 0.01 | -0.01 | 1.415 | 0.438 | 38.18 | 6.1 |
| 8.7 | 1.91 | 1.73 | 1.74 | 0.12 | 0.00 | -0.01 | 1.80 | 1.77 | 1.49 | 0.03 | 0.02 | -0.01 | 1.459 | 0.577 | 50.92 | 8.5 |
| 8.8 | 1.49 | 1.53 | 2.02 | 0.08 | -0.02 | 0.01 | 1.41 | 1.30 | 1.72 | 0.08 | 0.00 | 0.00 | 1.399 | 0.528 | 47.08 | 7.3 |
| 8.9 | 1.91 | 1.82 | 1.49 | -0.01 | 0.00 | 0.01 | 1.50 | 1.55 | 2.19 | 0.04 | 0.01 | -0.01 | 1.449 | 0.602 | 54.31 | 9.0 |
| 9.0 | 1.69 | 1.67 | 1.40 | 0.07 | 0.03 | -0.01 | 1.75 | 1.73 | 2.07 | -0.11 | -0.01 | 0.01 | 1.418 | 0.652 | 59.49 | 9.7 |
| 9.1 | 1.20 | 1.11 | 0.95 | 0.20 | -0.01 | 0.00 | 1.73 | 1.77 | 2.04 | -0.02 | 0.00 | 0.00 | 1.271 | 0.726 | 66.96 | 10.7 |
| 9.2 | 1.49 | 1.36 | 0.86 | 0.17 | -0.02 | 0.01 | 1.48 | 1.42 | 2.06 | 0.10 | -0.01 | -0.02 | 1.285 | 0.643 | 59.96 | 9.1 |
| 9.3 | 1.48 | 1.58 | 0.73 | -0.07 | 0.00 | 0.01 | 1.45 | 1.32 | 1.49 | 0.19 | -0.02 | 0.00 | 1.258 | 0.565 | 53.22 | 7.8 |
| 9.4 | 1.38 | 1.36 | 1.03 | 0.03 | -0.01 | 0.00 | 1.75 | 1.63 | 1.38 | 0.00 | 0.00 | -0.01 | 1.281 | 0.619 | 58.98 | 8.3 |
| 9.5 | 1.39 | 1.52 | 1.02 | -0.08 | 0.00 | 0.03 | 1.63 | 1.46 | 1.50 | 0.09 | 0.00 | -0.01 | 1.290 | 0.594 | 57.24 | 8.0 |
| 9.6 | 1.28 | 1.47 | 1.11 | -0.12 | 0.00 | 0.00 | 1.20 | 1.28 | 1.38 | 0.01 | -0.02 | 0.03 | 1.246 | 0.516 | 50.19 | 6.3 |
| 9.7 | 1.50 | 1.65 | 1.11 | -0.21 | 0.01 | -0.01 | 1.42 | 1.68 | 1.53 | -0.20 | -0.01 | 0.00 | 1.327 | 0.582 | 57.21 | 7.9 |
| 9.8 | 1.41 | 1.28 | 1.00 | 0.12 | 0.01 | -0.02 | 1.36 | 1.56 | 1.47 | -0.23 | 0.00 | -0.01 | 1.253 | 0.584 | 58.01 | 7.7 |
| 9.9 | 1.42 | 1.31 | 0.83 | 0.15 | 0.01 | 0.00 | 1.46 | 1.51 | 1.35 | -0.09 | 0.03 | -0.01 | 1.236 | 0.582 | 58.41 | 7.7 |
| 10.0 | 1.33 | 1.18 | 1.06 | 0.29 | -0.02 | 0.00 | 1.48 | 1.62 | 1.12 | -0.04 | 0.00 | 0.00 | 1.231 | 0.572 | 57.94 | 7.4 |
| 10.1 | 1.13 | 0.98 | 1.24 | 0.08 | -0.01 | 0.00 | 1.55 | 1.56 | 1.21 | 0.08 | -0.01 | 0.00 | 1.212 | 0.594 | 60.78 | 7.7 |
| 10.2 | 1.07 | 0.89 | 1.16 | 0.04 | 0.01 | 0.01 | 1.29 | 1.33 | 1.45 | -0.02 | -0.01 | 0.00 | 1.173 | 0.579 | 59.84 | 7.3 |
| 10.3 | 1.27 | 1.11 | 1.18 | 0.13 | 0.01 | 0.00 | 1.40 | 1.21 | 1.32 | 0.09 | 0.00 | -0.01 | 1.214 | 0.539 | 56.22 | 6.5 |
| 10.4 | 1.03 | 1.02 | 1.06 | -0.04 | -0.01 | 0.02 | 1.29 | 1.11 | 1.37 | 0.18 | 0.01 | 0.02 | 1.154 | 0.544 | 57.35 | 6.5 |
| 10.5 | 1.14 | 1.25 | 1.05 | -0.07 | -0.01 | 0.00 | 1.26 | 1.13 | 1.38 | 0.10 | 0.00 | 0.03 | 1.193 | 0.526 | 55.97 | 6.2 |
| 10.6 | 1.27 | 1.37 | 0.97 | -0.07 | -0.02 | -0.02 | 1.24 | 1.23 | 1.39 | -0.04 | -0.02 | 0.02 | 1.218 | 0.528 | 56.73 | 6.4 |
| 10.7 | 1.21 | 1.19 | 0.93 | 0.05 | 0.01 | -0.03 | 1.21 | 1.29 | 1.20 | 0.03 | -0.01 | -0.02 | 1.177 | 0.523 | 56.76 | 6.2 |
| 10.8 | 1.29 | 1.32 | 1.06 | -0.09 | 0.02 | 0.00 | 1.22 | 1.30 | 1.18 | -0.03 | 0.00 | -0.02 | 1.218 | 0.507 | 55.52 | 5.9 |
| 10.9 | 1.22 | 1.18 | 0.70 | 0.05 | 0.00 | 0.00 | 1.20 | 1.17 | 1.13 | -0.14 | 0.01 | 0.00 | 1.137 | 0.512 | 56.60 | 6.2 |
| 11.0 | 1.29 | 1.20 | 1.03 | 0.20 | 0.00 | -0.01 | 1.20 | 1.28 | 0.96 | -0.09 | 0.02 | -0.01 | 1.186 | 0.484 | 53.94 | 5.5 |
| 11.1 | 1.22 | 1.15 | 1.09 | 0.11 | -0.02 | 0.00 | 1.20 | 1.15 | 0.93 | 0.14 | 0.00 | -0.02 | 1.171 | 0.466 | 52.48 | 5.0 |
| 11.2 | 1.21 | 1.22 | 1.20 | -0.01 | -0.02 | 0.03 | 1.11 | 1.05 | 1.04 | 0.12 | 0.00 | 0.00 | 1.189 | 0.449 | 51.01 | 4.8 |
| 11.3 | 1.33 | 1.36 | 1.18 | -0.11 | 0.00 | 0.00 | 0.92 | 1.03 | 1.02 | 0.02 | -0.01 | 0.03 | 1.209 | 0.410 | 47.00 | 4.2 |
| 11.4 | 1.36 | 1.17 | 1.36 | 0.14 | 0.00 | -0.02 | 1.08 | 1.15 | 1.06 | -0.13 | 0.00 | 0.01 | 1.223 | 0.449 | 51.85 | 5.0 |
| 11.5 | 1.49 | 1.37 | 1.19 | 0.06 | 0.01 | -0.02 | 1.18 | 1.01 | 1.29 | 0.10 | 0.01 | 0.00 | 1.251 | 0.463 | 54.00 | 5.3 |
| 11.6 | 1.33 | 1.43 | 1.23 | -0.05 | -0.01 | 0.00 | 1.24 | 1.16 | 1.26 | 0.07 | -0.01 | 0.01 | 1.252 | 0.487 | 57.25 | 5.7 |
| 11.7 | 1.20 | 1.23 | 1.01 | 0.02 | 0.01 | 0.02 | 1.32 | 1.28 | 1.29 | -0.03 | -0.02 | -0.01 | 1.199 | 0.542 | 64.21 | 6.5 |
| 11.8 | 1.16 | 1.16 | 1.14 | 0.10 | 0.01 | 0.01 | 1.21 | 1.30 | 0.99 | 0.10 | -0.01 | 0.00 | 1.184 | 0.494 | 59.03 | 5.6 |
| 11.9 | 1.03 | 1.03 | 1.14 | -0.04 | 0.02 | 0.00 | 1.19 | 1.10 | 1.28 | 0.08 | 0.02 | 0.00 | 1.155 | 0.516 | 62.21 | 5.9 |
| 12.0 | 1.08 | 1.12 | 1.12 | -0.08 | 0.01 | 0.02 | 1.04 | 1.03 | 1.21 | 0.05 | 0.02 | 0.00 | 1.154 | 0.474 | 57.69 | 5.1 |
| 12.1 | 1.17 | 1.16 | 1.04 | -0.05 | -0.01 | 0.00 | 1.15 | 1.08 | 1.34 | 0.02 | 0.01 | 0.00 | 1.176 | 0.507 | 62.18 | 5.8 |
| 12.2 | 1.09 | 1.15 | 0.82 | -0.04 | -0.02 | 0.00 | 1.09 | 0.98 | 1.25 | -0.02 | 0.00 | 0.00 | 1.123 | 0.492 | 60.82 | 5.6 |
| 12.3 | 1.14 | 1.23 | 0.90 | 0.00 | 0.00 | 0.01 | 0.99 | 1.07 | 0.99 | -0.04 | -0.02 | -0.01 | 1.136 | 0.446 | 55.64 | 4.7 |
| 12.4 | 1.13 | 1.19 | 0.86 | -0.01 | 0.01 | 0.01 | 0.95 | 0.99 | 1.05 | 0.00 | 0.01 | 0.01 | 1.122 | 0.445 | 55.91 | 4.7 |
| 12.5 | 1.29 | 1.28 | 0.94 | 0.02 | 0.00 | 0.00 | 0.90 | 0.94 | 0.87 | 0.01 | 0.03 | 0.00 | 1.149 | 0.393 | 49.77 | 3.8 |
| 12.6 | 1.21 | 1.17 | 0.97 | -0.04 | -0.01 | 0.00 | 0.96 | 1.02 | 0.88 | -0.01 | -0.01 | 0.01 | 1.136 | 0.419 | 53.51 | 4.1 |
| 12.7 | 1.28 | 1.27 | 1.02 | -0.01 | 0.00 | -0.02 | 0.95 | 0.91 | 0.75 | 0.04 | 0.00 | 0.01 | 1.155 | 0.376 | 48.45 | 3.5 |
| 12.8 | 1.26 | 1.26 | 1.16 | -0.05 | 0.01 | 0.00 | 0.93 | 0.92 | 0.70 | -0.06 | 0.00 | -0.01 | 1.165 | 0.364 | 47.18 | 3.3 |
| 12.9 | 1.24 | 1.23 | 1.21 | 0.01 | -0.02 | 0.00 | 0.94 | 0.90 | 0.73 | 0.00 | 0.02 | 0.01 | 1.167 | 0.367 | 47.96 | 3.4 |
| 13.0 | 1.41 | 1.41 | 1.35 | 0.04 | -0.01 | 0.00 | 1.00 | 0.93 | 0.78 | 0.07 | 0.00 | 0.00 | 1.235 | 0.366 | 48.25 | 3.7 |
| 13.1 | 1.34 | 1.45 | 1.46 | -0.11 | -0.02 | -0.01 | 1.01 | 0.93 | 0.95 | 0.04 | -0.01 | 0.00 | 1.251 | 0.385 | 51.16 | 4.1 |
| 13.2 | 1.23 | 1.36 | 1.31 | -0.05 | 0.01 | 0.00 | 1.03 | 1.07 | 1.11 | -0.06 | -0.01 | -0.01 | 1.221 | 0.437 | 58.50 | 4.7 |
| 13.3 | 1.36 | 1.37 | 1.23 | 0.02 | 0.01 | 0.00 | 0.91 | 1.10 | 1.04 | -0.06 | 0.00 | -0.01 | 1.222 | 0.416 | 56.07 | 4.4 |
| 13.4 | 1.37 | 1.27 | 1.28 | 0.07 | 0.01 | 0.00 | 0.99 | 1.06 | 1.05 | -0.05 | 0.01 | 0.00 | 1.220 | 0.423 | 57.38 | 4.5 |
| 13.5 | 1.32 | 1.21 | 1.24 | 0.09 | 0.01 | 0.01 | 1.09 | 1.09 | 1.07 | -0.04 | 0.00 | 0.01 | 1.209 | 0.449 | 61.44 | 4.9 |
| 13.6 | 1.42 | 1.37 | 1.33 | 0.08 | 0.00 | -0.01 | 1.00 | 0.96 | 1.07 | -0.01 | 0.00 | 0.00 | 1.241 | 0.407 | 56.08 | 4.3 |
| 13.7 | 1.17 | 1.23 | 1.24 | -0.04 | 0.01 | 0.01 | 1.17 | 1.06 | 1.16 | 0.15 | 0.00 | -0.02 | 1.199 | 0.472 | 65.47 | 5.2 |
| 13.8 | 1.31 | 1.43 | 1.16 | -0.02 | -0.02 | 0.01 | 1.01 | 0.98 | 1.13 | 0.05 | 0.02 | 0.01 | 1.218 | 0.427 | 59.75 | 4.6 |
| 13.9 | 1.29 | 1.30 | 1.16 | -0.05 | -0.01 | 0.02 | 1.01 | 1.06 | 1.22 | 0.00 | 0.01 | -0.01 | 1.206 | 0.454 | 63.89 | 4.9 |
| 14.0 | 1.39 | 1.39 | 1.12 | 0.00 | -0.01 | 0.00 | 0.97 | 1.00 | 1.16 | -0.01 | 0.00 | 0.02 | 1.218 | 0.428 | 60.77 | 4.6 |
| 14.1 | 1.43 | 1.36 | 1.12 | 0.00 | -0.01 | 0.01 | 0.96 | 1.05 | 1.19 | -0.02 | 0.00 | 0.01 | 1.221 | 0.436 | 62.38 | 4.8 |
| 14.2 | 1.43 | 1.37 | 1.06 | 0.03 | 0.01 | -0.02 | 1.05 | 1.06 | 1.20 | 0.00 | -0.01 | 0.02 | 1.222 | 0.452 | 65.05 | 5.1 |
| 14.5 | 1.48 | 1.30 | 0.97 | 0.03 | 0.00 | 0.00 | 1.20 | 1.18 | 1.04 | 0.12 | 0.01 | -0.02 | 1.213 | 0.471 | 69.23 | 5.3 |
| 15.0 | 1.14 | 1.11 | 0.94 | 0.03 | -0.01 | 0.00 | 1.11 | 1.16 | 0.93 | -0.02 | 0.00 | -0.01 | 1.134 | 0.471 | 71.54 | 5.0 |
| 15.5 | 0.96 | 0.99 | 1.00 | 0.05 | 0.02 | 0.01 | 1.20 | 1.16 | 0.83 | 0.02 | -0.01 | 0.00 | 1.103 | 0.483 | 75.91 | 5.3 |
| 16.0 | 1.10 | 1.06 | 1.04 | -0.01 | -0.02 | -0.01 | 0.92 | 0.90 | 0.77 | 0.16 | -0.01 | 0.00 | 1.104 | 0.391 | 63.37 | 3.6 |
| 16.5 | 0.93 | 1.06 | 1.14 | -0.08 | 0.00 | -0.02 | 0.96 | 1.00 | 0.67 | -0.01 | -0.01 | -0.02 | 1.097 | 0.400 | 66.92 | 3.9 |
| 17.0 | 1.14 | 1.23 | 1.23 | -0.07 | 0.03 | 0.00 | 0.93 | 0.94 | 0.86 | -0.06 | 0.01 | 0.01 | 1.163 | 0.391 | 67.45 | 3.7 |
| 17.5 | 1.20 | 1.30 | 1.26 | -0.11 | -0.01 | 0.00 | 0.91 | 1.06 | 0.83 | -0.04 | 0.01 | -0.01 | 1.186 | 0.393 | 69.70 | 3.9 |
| 18.0 | 1.18 | 1.42 | 1.29 | -0.03 | 0.02 | -0.04 | 1.41 | 1.36 | 1.34 | -0.21 | 0.00 | -0.03 | 1.262 | 0.543 | 98.98 | 6.7 |
| 18.5 | 1.11 | 1.09 | 1.20 | 0.08 | 0.00 | -0.02 | 0.85 | 0.93 | 0.80 | -0.07 | 0.00 | 0.01 | 1.132 | 0.380 | 71.23 | 3.5 |
| 19.0 | 1.27 | 1.17 | 1.27 | 0.12 | 0.00 | 0.01 | 0.94 | 0.96 | 0.95 | -0.04 | 0.00 | 0.02 | 1.183 | 0.403 | 77.59 | 4.0 |
| 19.5 | 1.12 | 1.15 | 1.26 | 0.00 | -0.01 | 0.00 | 1.17 | 1.13 | 1.16 | 0.03 | 0.00 | 0.00 | 1.190 | 0.486 | 95.98 | 5.4 |
| 20.0 | 1.12 | 1.07 | 1.09 | 0.02 | 0.04 | -0.01 | 1.18 | 1.32 | 1.68 | -0.03 | 0.05 | -0.02 | 1.197 | 0.582 | 117.90 | 7.3 |
| 20.5 | 1.08 | 0.76 | 1.07 | -0.11 | 0.03 | -0.01 | 1.49 | 1.48 | 1.36 | 0.10 | -0.04 | -0.01 | 1.164 | 0.621 | 129.12 | 8.3 |
| 21.0 | 0.69 | 0.61 | 0.45 | 0.07 | 0.00 | -0.02 | 1.26 | 1.35 | 1.17 | -0.08 | -0.02 | -0.01 | 0.993 | 0.633 | 134.76 | 9.3 |
| 21.5 | 0.56 | 0.66 | 0.48 | 0.04 | 0.00 | -0.02 | 1.31 | 1.16 | 1.40 | 0.08 | 0.00 | 0.00 | 0.994 | 0.649 | 141.44 | 9.6 |
| 22.0 | 0.82 | 0.91 | 0.78 | 0.00 | -0.01 | -0.04 | 1.08 | 1.28 | 1.35 | -0.01 | 0.02 | 0.02 | 1.080 | 0.573 | 127.75 | 7.2 |
| 22.5 | 0.62 | 0.39 | 0.58 | 0.03 | 0.00 | -0.01 | 1.27 | 1.30 | 1.25 | 0.01 | -0.03 | -0.03 | 0.977 | 0.652 | 148.70 | 9.9 |
| 23.0 | 0.32 | 0.39 | 0.17 | -0.08 | 0.00 | 0.01 | 1.21 | 1.03 | 1.05 | 0.07 | 0.00 | 0.01 | 0.845 | 0.648 | 151.03 | 11.7 |
| 23.5 | 0.35 | 0.43 | 0.33 | -0.05 | 0.02 | -0.03 | 0.77 | 0.82 | 0.76 | 0.01 | -0.01 | 0.02 | 0.787 | 0.499 | 118.80 | 8.6 |
| 24.0 | 0.34 | 0.53 | 0.30 | 0.00 | -0.01 | -0.01 | 0.80 | 1.01 | 0.80 | -0.05 | 0.02 | -0.03 | 0.821 | 0.531 | 129.27 | 9.0 |
| 24.5 | 0.51 | 0.57 | 0.44 | -0.05 | -0.01 | -0.02 | 1.03 | 1.14 | 0.69 | -0.05 | 0.00 | 0.00 | 0.889 | 0.535 | 132.83 | 7.9 |
| 25.0 | 0.35 | 0.25 | 0.55 | -0.06 | -0.03 | 0.01 | 0.77 | 0.81 | 0.83 | -0.05 | 0.01 | 0.00 | 0.798 | 0.503 | 127.54 | 8.8 |

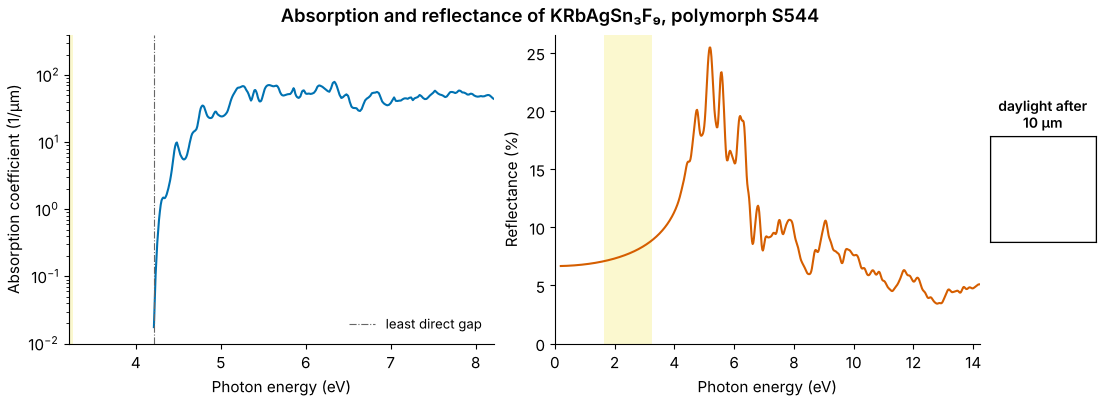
The absorption coefficient of the mean permittivity (left), and the reflectance face on as a mean over polarisations, smoothed by 0.05 eV (middle), moved up by 0.73 eV to HSE06's gap. Yellow marks the visible range. The square is the colour of daylight after 10 µm of the crystal, with no loss to reflection.

Daylight that has passed 10 µm of the crystal has the CIELAB coordinates L* 100, a* 0, b* 0, which is colourless. With no shift it has L* 100, a* 0, b* 0, which is colourless. Daylight and the eye are the CIE's standards, D65 and the observer of 1931. Excitons, which are left out, absorb below the gap, and so could colour it.

These are the most prominent peaks of the mean ε₂ between bands below 14 eV, after smoothing by 0.1 eV. The shares are those of the transitions within 0.25 eV of each, by the shells on which they start and end.

| Energy (eV) | ε₂ | Largest shares |
| --- | --- | --- |
| 5.22 | 4.61 | F p → Sn p 14%, Ag d → Sn p 10% and F p → F p 9% |
| 7.52 | 1.91 | F p → Sn p 17%, Ag d → Sn p 17% and F p → F p 9% |
| 9.02 | 1.83 | F p → Sn p 28%, F p → F p 16% and Ag d → Sn p 9% |

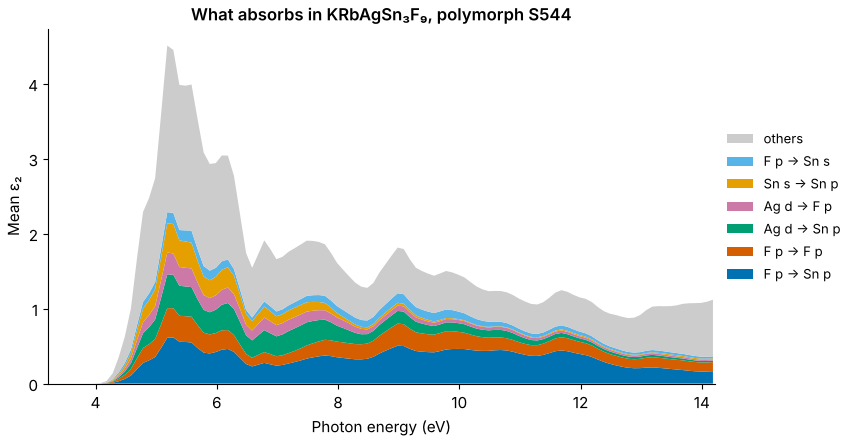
The mean ε₂, moved up by 0.73 eV to HSE06's gap, smoothed by 0.1 eV and split by the shells on which its transitions start and end. The shares are those at the coarser mesh's points, by the states' weights in the atoms' spheres.

#### Energy loss and films

A fast electron loses energy in proportion to −Im(1/ε), which peaks at a plasmon, where ε₁ passes through zero. A peak at which ε₁ stays far from zero comes from transitions between bands, and the main plasmon can lie above the range shown. Local fields, which are left out, move such peaks, and transitions above 30 eV count here only by their static part. The curve is highest near the end of its range, and isn't reliable there, since local fields can damp such a rise strongly and the calculated bands are running out.

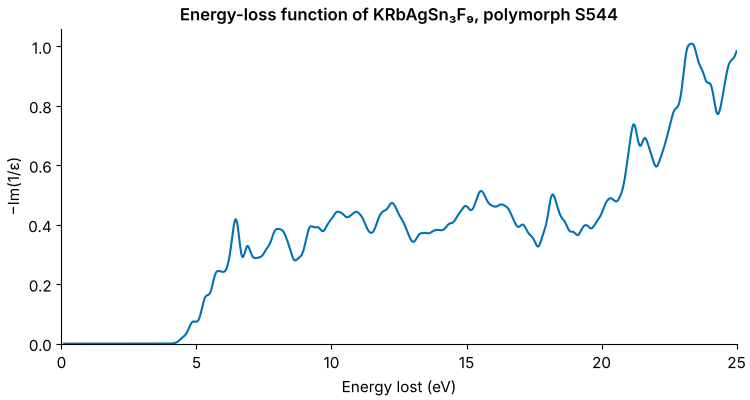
The loss function of the mean permittivity, as fast electrons would see it at small angles, moved up by 0.73 eV to HSE06's gap, smoothed by 0.1 eV.

| Peak (eV) | −Im(1/ε) | ε₁ there | ε₂ there |
| --- | --- | --- | --- |
| 12.24 | 0.47 | 0.99 | 1.04 |
| 15.54 | 0.51 | 0.90 | 1.00 |
| 18.20 | 0.50 | 0.96 | 1.02 |
| 21.20 | 0.74 | 0.39 | 1.10 |
| 23.34 | 1.01 | 0.31 | 0.87 |

A free-standing film of thickness d passes the share |(1 − r²) e^(iδ) / (1 − r² e^(2iδ))|² of the light, with r = (√ε − 1)/(√ε + 1) and δ = 2π √ε d/λ. The table gives it in %, for the mean permittivity.

| Wavelength (nm) | 50 nm | 200 nm | 1000 nm |
| --- | --- | --- | --- |
| 193 | 11.4 | 0.0 | 0.0 |
| 248 | 23.3 | 0.5 | 0.0 |
| 355 | 68.7 | 93.6 | 72.0 |
| 405 | 71.5 | 87.9 | 100.0 |
| 486 | 76.6 | 73.4 | 80.0 |
| 589 | 81.8 | 90.5 | 98.5 |
| 656 | 84.5 | 98.9 | 82.5 |
| 1064 | 93.1 | 79.6 | 89.0 |
| 1550 | 96.6 | 76.9 | 90.6 |
| 2500 | 98.6 | 85.1 | 79.9 |

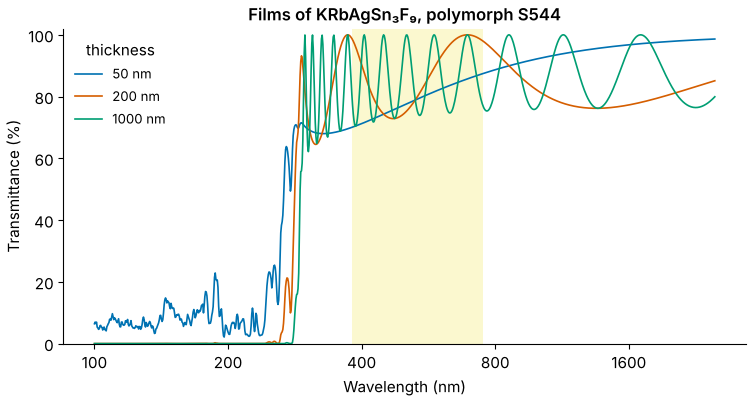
The transmittance of free-standing films of fine grains, with their interference fringes, moved up by 0.73 eV to HSE06's gap. Yellow marks the visible range.

#### Refractive index

Under the gap the principal indices are the roots of the tensor's eigenvalues, and the birefringence is the greatest less the least. The lattice's part, which lowers the index in the infrared, is left out.

| Wavelength (nm) | Least | Middle | Greatest | Mean | Birefringence |
| --- | --- | --- | --- | --- | --- |
| 355 | 1.866 | 1.876 | 1.918 | 1.886 | 0.052 |
| 405 | 1.807 | 1.813 | 1.853 | 1.824 | 0.047 |
| 486 | 1.760 | 1.765 | 1.803 | 1.776 | 0.043 |
| 589 | 1.732 | 1.736 | 1.772 | 1.747 | 0.041 |
| 656 | 1.721 | 1.725 | 1.761 | 1.736 | 0.040 |
| 1064 | 1.696 | 1.700 | 1.734 | 1.710 | 0.038 |
| 1550 | 1.689 | 1.692 | 1.726 | 1.702 | 0.037 |
| 2500 | 1.685 | 1.688 | 1.722 | 1.698 | 0.037 |
| 5000 | 1.683 | 1.686 | 1.720 | 1.696 | 0.037 |

The Abbe number is (n₅₈₉ − 1)/(n₄₈₆ − n₆₅₆) = 0.7468/0.04020 = 19. Infrared phonons and excitons, which are missing, would both lower it.

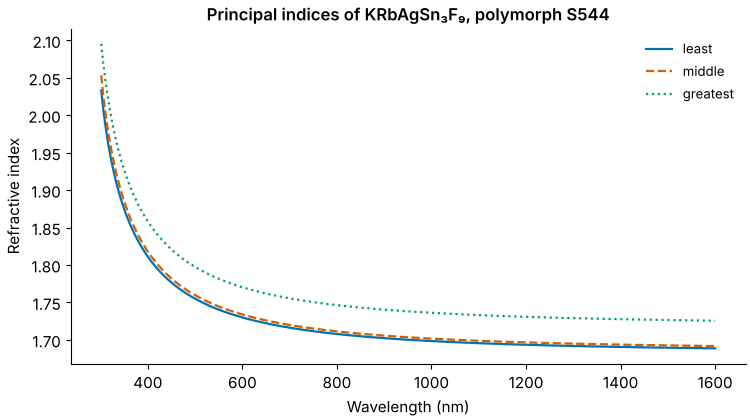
The three principal refractive indices where the crystal doesn't absorb by direct transitions, moved up by 0.73 eV to HSE06's gap. The lattice's part is left out.

Up to 3.16 eV the mean permittivity fits Sellmeier's form n² = 1.7985 + 1.0775 λ²/(λ² − 0.04855), with λ in µm, and misses by 2.5e-04 as a root mean square. From it come the group index, n − λ dn/dλ, and the dispersion of the group velocity, λ³/(2πc²) d²n/dλ². The lattice's part, which turns the dispersion negative in the infrared, is left out.

| Wavelength (nm) | Index | Group index | Dispersion (fs²/mm) |
| --- | --- | --- | --- |
| 405 | 1.825 | 2.177 | 1135 |
| 486 | 1.776 | 1.974 | 667 |
| 589 | 1.747 | 1.864 | 436 |
| 656 | 1.736 | 1.825 | 357 |
| 1064 | 1.710 | 1.740 | 176 |
| 1550 | 1.702 | 1.716 | 112 |
| 2500 | 1.698 | 1.703 | 67 |

#### Excitons

The gap is indirect, so this is the exciton between the two band edges, and not the one that light makes directly. The band structure's run gave the edges' curvatures along x, y and z, as inverse masses in units of the free electron's: 0.619, -0.094, 0.262 for holes and 0.556, 0.777, 0.084 for electrons. Their means are 0.262 and 0.472, so the reduced mass is μ = 1/(0.262 + 0.472) = 1.361. With the electronic permittivity ε = 2.88, the hydrogen model binds an exciton by 13.606 eV × μ/ε² = 2239 meV, at a radius of 0.529 Å × ε/μ = 1.1 Å. That radius is under 8 Å, the least at which the model is trusted here, so the number only says that the exciton is tightly bound.

#### Error bars

Each value was found again from the coarser mesh's spectrum, and with the gap raised by its own error bar. Its error bar is the root of the sum of the two changes' squares. That covers the sampling of the Brillouin zone alone, and not along a₃, where both meshes have the same count. The last column has each value with r²SCAN+rVV10's own gap, and so shows how much it hangs on the functional. Neither covers excitons, local fields or the lattice's motion.

|  | Finer mesh | Coarser mesh | Gap raised by its error bar | ± | With no shift |
| --- | --- | --- | --- | --- | --- |
| Mean electronic permittivity after the shift | 2.876 | 2.877 | 2.875 | 0.002 | 3.066 |
| Least principal permittivity | 2.831 | 2.833 | 2.831 | 0.002 | 3.015 |
| Greatest principal permittivity | 2.955 | 2.950 | 2.954 | 0.005 | 3.157 |
| Mean index at 589 nm | 1.7468 | 1.7475 | 1.7465 | 0.0008 | 1.8286 |
| Birefringence at 589 nm without local fields | 0.0405 | 0.0372 | 0.0405 | 0.0033 | 0.0465 |
| Abbe number | 18.6 | 18.5 | 18.6 | 0.1 | 12.4 |
| Energy at which absorption first reaches 1 per µm (eV) | 4.287 | 4.341 | 4.289 | 0.055 | 3.560 |
| Absorption 0.5 eV above the least direct gap (1/µm) | 15.67 | 32.30 | 15.55 | 16.63 | 12.74 |
| Absorption 1 eV above the least direct gap (1/µm) | 65.09 | 88.56 | 65.01 | 23.46 | 55.26 |
| Reflectance at 589 nm (%) | 7.39 | 7.40 | 7.39 | 0.01 | 8.58 |

The error bar of HSE06's gaps is the 0.0023 eV between its two meshes, and covers the mesh alone.

#### Limits

The least gap is 0.22 eV under the least direct one, and absorption between the two, which needs a phonon, is left out.

The shift rests on HSE06. Another hybrid can give another gap, which the error bars don't cover.

The exciton's radius is too small for the hydrogen model, so its binding is only a rough size.

Local fields differ between the axes, so they can change the birefringence by far more than its error bar here. A self-consistent response to a field includes them, and this spectrum doesn't.





Further known sources of error: the limited number of empty bands.

## Carrier masses of KRbAgSn3F9 (S544)

The bands are VASP's, in r²SCAN, with a Hubbard U where the polymorph has one.

The values are those of state S544, which stands for the polymorph.

### The bands

The cell, in Å, is the one relaxed in r²SCAN+rVV10, with 30 atoms. Tensors below are in its Cartesian frame, directions in square brackets are the nearest short multiples of its vectors, within 8°, and k-points are fractions of its reciprocal vectors.

```
    7.5256    -0.0472    -0.0017
    2.8421     6.9713     0.0043
    1.4154     3.4768    10.3835
```

The density was found in r²SCAN without spin–orbit coupling, in VASP, with plane waves to 500 eV on a 4×4×3 mesh. rVV10, which serves the forces, is left out. The last run stopped on the change in energy, with the density's residual still at 0.024.

VASP printed these iterations, with the energy, its change and the residuals:

```
       N       E                     dE             d eps       ncg     rms          rms(c)
DAV:   1    -0.366674723261E+03   -0.36667E+03   -0.67753E+00 15208   0.347E+01    0.381E+01
DAV:   2    -0.366627716922E+03    0.47006E-01   -0.10892E+00 17504   0.126E+01    0.228E+01
DAV:   3    -0.366653365421E+03   -0.25648E-01   -0.47870E-01 17576   0.834E+00    0.114E+00
DAV:   4    -0.366638847229E+03    0.14518E-01   -0.16591E-01 17304   0.660E+00    0.193E+00
DAV:   5    -0.366638818904E+03    0.28325E-04   -0.25121E-02 17576   0.130E+00    0.669E-01
DAV:   6    -0.366639003482E+03   -0.18458E-03   -0.60807E-03 17544   0.667E-01    0.129E-01
DAV:   7    -0.366639163975E+03   -0.16049E-03   -0.25981E-03 15984   0.360E-01    0.321E-01
DAV:   8    -0.366639161964E+03    0.20111E-05   -0.12479E-03 11568   0.310E-01    0.152E-01
DAV:   9    -0.366639224235E+03   -0.62271E-04   -0.66531E-04  9728   0.208E-01    0.662E-02
DAV:  10    -0.366639341790E+03   -0.11755E-03   -0.36638E-04  8880   0.190E-01    0.277E-02
DAV:  11    -0.366639345371E+03   -0.35817E-05   -0.17883E-04  7112   0.145E-01    0.940E-02
DAV:  12    -0.366639358720E+03   -0.13349E-04   -0.12500E-04  6992   0.123E-01    0.134E-01
DAV:  13    -0.366639367149E+03   -0.84289E-05   -0.73790E-05  6344   0.105E-01    0.240E-01
DAV:  14    -0.366639365242E+03    0.19079E-05   -0.47778E-05  6128   0.101E-01
   1 F= -.36663937E+03 E0= -.36663937E+03  d E =-.970557E-15
```

Transport needs the bands' slopes within a few kT of each edge, which a uniform mesh smooths over where a valley is narrow. So the levels were found on a 6×6×4 mesh, and its spacing was then halved, up to three times, wherever a band bends sharply near an edge. That gave 341 distinct k-points, 76 of them on the uniform mesh. 5 valence and 5 conduction bands come within 1.2 eV of the edges, and BoltzTraP2 fitted each by a Fourier series that reaches 77 Å in real space. The density, the levels and the fit took 17154 s on 16 CPUs (AMD EPYC).

These are the levels in eV that VASP returned at the 160 k-points that come nearest to either edge, with the nearest first. V1 is the highest valence level and C1 the lowest conduction level.

| k | V3 | V2 | V1 | C1 | C2 | C3 |
| --- | --- | --- | --- | --- | --- | --- |
| (0.417, 0.417, 0.25) | 0.5905 | 0.6776 | 0.9931 | 4.4831 | 4.9738 | 5.5116 |
| (0.417, 0.417, 0.125) | 0.5905 | 0.6763 | 0.9933 | 4.4843 | 4.9756 | 5.5122 |
| (0.083, −0.083, 0.5) | 0.6384 | 1.0398 | 1.2154 | 4.7472 | 4.9666 | 5.1903 |
| (0.083, −0.083, 0.375) | 0.6390 | 1.0394 | 1.2139 | 4.7472 | 4.9565 | 5.1904 |
| (0.083, −0.167, 0.375) | 0.7077 | 0.9695 | 1.2114 | 4.7340 | 5.0188 | 5.3069 |
| (0.167, −0.083, 0.5) | 0.7072 | 0.9673 | 1.2106 | 4.7349 | 5.0198 | 5.3041 |
| (0.083, −0.167, 0.5) | 0.7084 | 0.9690 | 1.2102 | 4.7339 | 5.0098 | 5.3066 |
| (0.167, −0.083, 0.375) | 0.7080 | 0.9670 | 1.2095 | 4.7349 | 5.0106 | 5.3043 |
| (0.5, 0.5, 0) | 0.5236 | 0.6807 | 0.9849 | 4.4924 | 4.9523 | 5.5611 |
| (0.417, 0.417, 0.375) | 0.5907 | 0.6713 | 0.9932 | 4.4934 | 4.9755 | 5.5110 |
| (0.5, 0.5, 0.125) | 0.5238 | 0.6806 | 0.9849 | 4.4939 | 4.9499 | 5.5623 |
| (0.333, 0.333, 0.125) | 0.6438 | 0.7404 | 1.0164 | 4.4942 | 5.0377 | 5.3841 |
| (0.167, −0.167, 0.375) | 0.7499 | 0.8929 | 1.2061 | 4.7442 | 5.1077 | 5.3458 |
| (0.5, 0.5, 0.5) | 0.5236 | 0.6808 | 0.9847 | 4.4945 | 4.9491 | 5.5553 |
| (0.083, −0.167, 0.25) | 0.7114 | 0.9672 | 1.2058 | 4.7340 | 4.9755 | 5.3073 |
| (0.167, −0.083, −0.375) | 0.7109 | 0.9660 | 1.2055 | 4.7344 | 4.9769 | 5.3052 |
| (0.167, −0.167, 0.5) | 0.7508 | 0.8926 | 1.2053 | 4.7442 | 5.0994 | 5.3457 |
| (0.5, 0.5, 0.375) | 0.5239 | 0.6807 | 0.9848 | 4.4954 | 4.9476 | 5.5576 |
| (0.5, 0.5, 0.25) | 0.5240 | 0.6805 | 0.9848 | 4.4958 | 4.9467 | 5.5618 |
| (0.417, 0.417, 0) | 0.5906 | 0.6679 | 0.9934 | 4.4969 | 4.9789 | 5.5124 |
| (0.083, −0.167, −0.375) | 0.7136 | 0.9660 | 1.2028 | 4.7337 | 4.9547 | 5.3067 |
| (0.167, −0.083, 0.25) | 0.7130 | 0.9651 | 1.2027 | 4.7342 | 4.9554 | 5.3056 |
| (0.167, −0.167, 0.25) | 0.7540 | 0.8913 | 1.2018 | 4.7440 | 5.0682 | 5.3470 |
| (0.333, 0.333, 0.25) | 0.6409 | 0.7411 | 1.0163 | 4.4991 | 5.0374 | 5.3841 |
| (0.417, 0.5, 0.25) | 0.5477 | 0.7176 | 0.9737 | 4.4998 | 4.9675 | 5.5277 |
| (0.333, 0.417, 0.25) | 0.6638 | 0.7011 | 0.9906 | 4.5001 | 5.0177 | 5.4290 |
| (0.417, 0.333, 0.125) | 0.6626 | 0.7001 | 0.9975 | 4.5006 | 5.0168 | 5.4132 |
| (0.167, −0.167, −0.375) | 0.7563 | 0.8905 | 1.1995 | 4.7437 | 5.0489 | 5.3466 |
| (0.5, 0.417, 0.125) | 0.5476 | 0.7166 | 0.9799 | 4.5012 | 4.9685 | 5.5086 |
| (0.5, 0.417, 0.25) | 0.5474 | 0.7173 | 0.9802 | 4.5012 | 4.9666 | 5.5071 |
| (0.417, 0.5, 0.125) | 0.5478 | 0.7159 | 0.9747 | 4.5016 | 4.9703 | 5.5251 |
| (0.333, 0.417, 0.125) | 0.6634 | 0.7001 | 0.9910 | 4.5026 | 5.0192 | 5.4286 |
| (0.417, 0.5, 0.375) | 0.5477 | 0.7160 | 0.9745 | 4.5030 | 4.9682 | 5.5232 |
| (0.083, −0.083, −0.25) | 0.6487 | 1.0345 | 1.1974 | 4.7462 | 4.8492 | 5.1904 |
| (0.083, 0, 0.5) | 0.5624 | 1.0887 | 1.1971 | 4.8219 | 4.9189 | 5.0621 |
| (0, 0.083, 0.5) | 0.5635 | 1.0893 | 1.1967 | 4.8197 | 4.9149 | 5.0653 |
| (0.167, −0.083, −0.25) | 0.7181 | 0.9633 | 1.1967 | 4.7335 | 4.9099 | 5.3066 |
| (0.417, 0.333, 0.25) | 0.6624 | 0.6988 | 0.9971 | 4.5044 | 5.0165 | 5.4138 |
| (0, 0, 0.5) | 0.5092 | 1.1143 | 1.1961 | 4.8828 | 4.9215 | 4.9557 |
| (0.083, −0.167, 0.125) | 0.7187 | 0.9631 | 1.1961 | 4.7339 | 4.9086 | 5.3071 |
| (0, 0.083, −0.375) | 0.5640 | 1.0891 | 1.1951 | 4.8197 | 4.9046 | 5.0653 |
| (0.5, 0.417, 0.375) | 0.5474 | 0.7146 | 0.9787 | 4.5057 | 4.9684 | 5.5104 |
| (0.5, 0.417, 0) | 0.5479 | 0.7128 | 0.9781 | 4.5062 | 4.9720 | 5.5144 |
| (0.167, −0.167, 0.125) | 0.7616 | 0.8883 | 1.1942 | 4.7433 | 5.0067 | 5.3478 |
| (0.167, −0.083, 0.125) | 0.7207 | 0.9622 | 1.1937 | 4.7332 | 4.8895 | 5.3069 |
| (0.083, −0.083, 0.125) | 0.6513 | 1.0332 | 1.1936 | 4.7463 | 4.8270 | 5.1903 |
| (0.083, −0.167, −0.25) | 0.7215 | 0.9617 | 1.1929 | 4.7335 | 4.8888 | 5.3063 |
| (0.083, 0, 0.375) | 0.5640 | 1.0879 | 1.1924 | 4.8211 | 4.8896 | 5.0622 |
| (0.083, 0, −0.375) | 0.5641 | 1.0880 | 1.1924 | 4.8208 | 4.8898 | 5.0624 |
| (0.167, −0.167, −0.25) | 0.7645 | 0.8873 | 1.1918 | 4.7430 | 4.9883 | 5.3475 |
| (0.417, 0.5, 0) | 0.5482 | 0.7118 | 0.9770 | 4.5088 | 4.9726 | 5.5181 |
| (0, 0, 0.375) | 0.5093 | 1.1141 | 1.1904 | 4.8738 | 4.9004 | 4.9550 |
| (0.417, 0.5, 0.5) | 0.5480 | 0.7120 | 0.9768 | 4.5109 | 4.9696 | 5.5157 |
| (0.417, 0.417, 0.5) | 0.5915 | 0.6603 | 0.9932 | 4.5113 | 4.9763 | 5.5110 |
| (0.167, −0.083, −0.125) | 0.7253 | 0.9605 | 1.1892 | 4.7327 | 4.8588 | 5.3074 |
| (0, 0.083, 0.375) | 0.5663 | 1.0879 | 1.1889 | 4.8189 | 4.8693 | 5.0644 |
| (0.167, 0, 0.5) | 0.6470 | 1.0258 | 1.1882 | 4.7871 | 4.9276 | 5.2073 |
| (0.167, −0.083, 0) | 0.7265 | 0.9600 | 1.1879 | 4.7326 | 4.8505 | 5.3075 |
| (0.167, −0.167, 0) | 0.7690 | 0.8854 | 1.1878 | 4.7427 | 4.9596 | 5.3483 |
| (0.083, −0.167, 0) | 0.7259 | 0.9594 | 1.1878 | 4.7337 | 4.8576 | 5.3064 |
| (0.083, −0.083, −0.125) | 0.6560 | 1.0310 | 1.1877 | 4.7454 | 4.7950 | 5.1902 |
| (0, 0.167, 0.5) | 0.6496 | 1.0280 | 1.1875 | 4.7839 | 4.9137 | 5.2138 |
| (0.167, −0.167, −0.125) | 0.7703 | 0.8849 | 1.1866 | 4.7425 | 4.9522 | 5.3482 |
| (0.333, 0.333, 0) | 0.6296 | 0.7440 | 1.0166 | 4.5140 | 5.0403 | 5.3846 |
| (0.5, 0.417, 0.5) | 0.5476 | 0.7098 | 0.9764 | 4.5141 | 4.9693 | 5.5174 |
| (0.083, −0.167, −0.125) | 0.7273 | 0.9587 | 1.1863 | 4.7335 | 4.8497 | 5.3061 |
| (0.083, −0.083, 0) | 0.6573 | 1.0303 | 1.1861 | 4.7453 | 4.7862 | 5.1901 |
| (0.417, 0.333, 0) | 0.6626 | 0.6935 | 0.9964 | 4.5149 | 5.0201 | 5.4169 |
| (0.5, 0.417, −0.125) | 0.5481 | 0.7079 | 0.9758 | 4.5154 | 4.9715 | 5.5222 |
| (0.417, 0.417, −0.125) | 0.5918 | 0.6567 | 0.9935 | 4.5155 | 4.9786 | 5.5128 |
| (0.083, −0.25, 0.375) | 0.7711 | 0.8846 | 1.1849 | 4.7810 | 5.0821 | 5.3475 |
| (0.167, 0, 0.375) | 0.6493 | 1.0249 | 1.1849 | 4.7864 | 4.9002 | 5.2081 |
| (0.167, 0, −0.375) | 0.6493 | 1.0249 | 1.1849 | 4.7863 | 4.8998 | 5.2083 |
| (0.333, 0.417, 0.375) | 0.6636 | 0.6950 | 0.9920 | 4.5157 | 5.0188 | 5.4259 |
| (0, 0.083, −0.25) | 0.5679 | 1.0871 | 1.1848 | 4.8174 | 4.8469 | 5.0641 |
| (0, 0.167, −0.25) | 0.6524 | 1.0262 | 1.1826 | 4.7844 | 4.8787 | 5.2135 |
| (0.25, −0.083, 0.5) | 0.7713 | 0.8782 | 1.1821 | 4.7820 | 5.0807 | 5.3500 |
| (0.083, −0.25, 0.25) | 0.7736 | 0.8827 | 1.1820 | 4.7811 | 5.0574 | 5.3495 |
| (0.083, −0.25, 0.5) | 0.7736 | 0.8827 | 1.1820 | 4.7810 | 5.0588 | 5.3482 |
| (0.417, 0.5, −0.125) | 0.5488 | 0.7077 | 0.9792 | 4.5188 | 4.9703 | 5.5115 |
| (0.25, −0.083, 0.375) | 0.7721 | 0.8781 | 1.1814 | 4.7818 | 5.0729 | 5.3499 |
| (0.083, 0, −0.25) | 0.5693 | 1.0857 | 1.1807 | 4.8083 | 4.8321 | 5.0629 |
| (0.083, 0, 0.25) | 0.5692 | 1.0856 | 1.1806 | 4.8099 | 4.8309 | 5.0627 |
| (0.417, 0.5, −0.375) | 0.5486 | 0.7078 | 0.9791 | 4.5203 | 4.9681 | 5.5101 |
| (0, 0.167, 0.375) | 0.6547 | 1.0248 | 1.1793 | 4.7840 | 4.8581 | 5.2122 |
| (0.25, −0.083, −0.375) | 0.7750 | 0.8781 | 1.1788 | 4.7814 | 5.0430 | 5.3501 |
| (0.333, 0.417, 0) | 0.6627 | 0.6926 | 0.9930 | 4.5222 | 5.0217 | 5.4250 |
| (0.5, 0.417, −0.375) | 0.5479 | 0.7057 | 0.9745 | 4.5222 | 4.9676 | 5.5247 |
| (0.5, 0.417, −0.25) | 0.5482 | 0.7050 | 0.9743 | 4.5229 | 4.9681 | 5.5270 |
| (0.25, −0.083, 0.25) | 0.7771 | 0.8778 | 1.1769 | 4.7810 | 5.0246 | 5.3497 |
| (0.167, 0, −0.25) | 0.6557 | 1.0223 | 1.1766 | 4.7837 | 4.8364 | 5.2104 |
| (0.167, 0, 0.25) | 0.6556 | 1.0222 | 1.1765 | 4.7841 | 4.8365 | 5.2100 |
| (0.417, 0.5, −0.25) | 0.5489 | 0.7059 | 0.9801 | 4.5243 | 4.9671 | 5.5085 |
| (0.417, 0.333, 0.375) | 0.6622 | 0.6904 | 0.9955 | 4.5245 | 5.0183 | 5.4183 |
| (0, 0, 0.25) | 0.5099 | 1.1136 | 1.1760 | 4.8130 | 4.8913 | 4.9534 |
| (0, 0.083, 0.25) | 0.5727 | 1.0850 | 1.1756 | 4.7903 | 4.8255 | 5.0628 |
| (0.167, −0.25, 0.375) | 0.7841 | 0.8091 | 1.1752 | 4.7975 | 5.1844 | 5.3077 |
| (0.083, −0.25, −0.375) | 0.7804 | 0.8780 | 1.1748 | 4.7809 | 5.0031 | 5.3502 |
| (0.083, −0.25, 0.125) | 0.7802 | 0.8781 | 1.1747 | 4.7812 | 5.0014 | 5.3517 |
| (0.333, 0.333, 0.375) | 0.6230 | 0.7452 | 1.0165 | 4.5263 | 5.0388 | 5.3845 |
| (0.333, 0.25, 0.125) | 0.6641 | 0.8201 | 1.0285 | 4.5265 | 5.0670 | 5.2800 |
| (0.417, 0.417, −0.375) | 0.5930 | 0.6508 | 0.9934 | 4.5269 | 4.9746 | 5.5121 |
| (0.25, 0.333, 0.125) | 0.6648 | 0.8228 | 1.0213 | 4.5271 | 5.0719 | 5.2862 |
| (0.25, −0.167, 0.375) | 0.7847 | 0.8049 | 1.1732 | 4.7985 | 5.1820 | 5.3142 |
| (0.167, −0.25, 0.5) | 0.7869 | 0.8076 | 1.1731 | 4.7977 | 5.1647 | 5.3085 |
| (0.167, −0.25, 0.25) | 0.7865 | 0.8080 | 1.1730 | 4.7977 | 5.1624 | 5.3110 |
| (0.25, −0.083, −0.25) | 0.7822 | 0.8774 | 1.1730 | 4.7803 | 4.9841 | 5.3501 |
| (0.25, −0.167, 0.5) | 0.7857 | 0.8048 | 1.1727 | 4.7985 | 5.1757 | 5.3132 |
| (0, 0.167, −0.125) | 0.6598 | 1.0217 | 1.1719 | 4.7839 | 4.8119 | 5.2113 |
| (0.417, 0.417, −0.25) | 0.5932 | 0.6491 | 0.9935 | 4.5289 | 4.9751 | 5.5128 |
| (0, 0.083, −0.125) | 0.5751 | 1.0839 | 1.1711 | 4.7693 | 4.8241 | 5.0624 |
| (0.25, −0.083, 0.125) | 0.7848 | 0.8769 | 1.1710 | 4.7799 | 4.9665 | 5.3498 |
| (0.25, −0.167, 0.25) | 0.7879 | 0.8056 | 1.1704 | 4.7981 | 5.1500 | 5.3134 |
| (0.25, −0.167, −0.375) | 0.7906 | 0.8052 | 1.1690 | 4.7979 | 5.1348 | 5.3112 |
| (0, 0.167, 0.25) | 0.6628 | 1.0201 | 1.1683 | 4.7782 | 4.7976 | 5.2100 |
| (0.083, 0, 0.125) | 0.5769 | 1.0824 | 1.1683 | 4.7514 | 4.8227 | 5.0632 |
| (0.083, 0, −0.125) | 0.5771 | 1.0824 | 1.1683 | 4.7510 | 4.8229 | 5.0633 |
| (0.25, −0.083, −0.125) | 0.7893 | 0.8762 | 1.1680 | 4.7794 | 4.9389 | 5.3502 |
| (0.167, 0, −0.125) | 0.6641 | 1.0186 | 1.1677 | 4.7675 | 4.7897 | 5.2120 |
| (0.25, 0.333, 0.25) | 0.6624 | 0.8237 | 1.0215 | 4.5329 | 5.0714 | 5.2861 |
| (0.167, 0, 0.125) | 0.6640 | 1.0186 | 1.1676 | 4.7683 | 4.7893 | 5.2119 |
| (0.167, −0.25, −0.375) | 0.7938 | 0.8044 | 1.1675 | 4.7978 | 5.1171 | 5.3109 |
| (0.167, −0.25, 0.125) | 0.7925 | 0.8055 | 1.1674 | 4.7979 | 5.1148 | 5.3135 |
| (0.25, −0.083, 0) | 0.7905 | 0.8759 | 1.1671 | 4.7791 | 4.9318 | 5.3501 |
| (0.25, 0.25, 0.125) | 0.5936 | 0.9020 | 1.0484 | 4.5336 | 5.0685 | 5.2267 |
| (0.083, −0.25, 0) | 0.7883 | 0.8729 | 1.1669 | 4.7810 | 4.9485 | 5.3528 |
| (0.083, −0.25, −0.25) | 0.7884 | 0.8728 | 1.1669 | 4.7807 | 4.9496 | 5.3519 |
| (0.25, −0.167, 0.125) | 0.7939 | 0.8067 | 1.1655 | 4.7971 | 5.1000 | 5.3113 |
| (0, 0.083, 0.125) | 0.5801 | 1.0819 | 1.1643 | 4.7369 | 4.8237 | 5.0615 |
| (0.25, −0.167, −0.25) | 0.7974 | 0.8059 | 1.1640 | 4.7968 | 5.0849 | 5.3098 |
| (0.167, 0, 0) | 0.6683 | 1.0167 | 1.1639 | 4.7463 | 4.7859 | 5.2126 |
| (0.083, −0.25, −0.125) | 0.7922 | 0.8705 | 1.1634 | 4.7807 | 4.9276 | 5.3529 |
| (0.083, 0, 0) | 0.5814 | 1.0806 | 1.1631 | 4.7254 | 4.8220 | 5.0634 |
| (0, 0.167, 0) | 0.6676 | 1.0174 | 1.1627 | 4.7563 | 4.7884 | 5.2092 |
| (0.083, 0.083, 0.5) | 0.5068 | 1.1054 | 1.1627 | 4.8637 | 4.9241 | 4.9899 |
| (0, 0.083, 0) | 0.5815 | 1.0813 | 1.1624 | 4.7280 | 4.8237 | 5.0613 |
| (0.333, 0.5, 0.25) | 0.6081 | 0.7937 | 0.9494 | 4.5387 | 5.0271 | 5.4421 |
| (0.167, −0.25, 0) | 0.7967 | 0.8058 | 1.1614 | 4.7975 | 5.0697 | 5.3149 |
| (0.167, −0.25, −0.25) | 0.7982 | 0.8043 | 1.1614 | 4.7975 | 5.0710 | 5.3134 |
| (0.25, −0.167, 0) | 0.7994 | 0.8077 | 1.1614 | 4.7960 | 5.0610 | 5.3103 |
| (0.25, 0, 0.5) | 0.7351 | 0.9405 | 1.1613 | 4.8109 | 4.9550 | 5.3160 |
| (0, 0.167, 0.125) | 0.6691 | 1.0166 | 1.1611 | 4.7481 | 4.7885 | 5.2087 |
| (0.083, 0.083, −0.375) | 0.5069 | 1.1054 | 1.1610 | 4.8532 | 4.9247 | 4.9897 |
| (0.25, −0.167, −0.125) | 0.8012 | 0.8072 | 1.1607 | 4.7958 | 5.0548 | 5.3100 |
| (0.417, 0.333, −0.125) | 0.6630 | 0.6824 | 0.9943 | 4.5405 | 5.0215 | 5.4226 |
| (0, 0, 0.125) | 0.5110 | 1.1129 | 1.1599 | 4.7468 | 4.8909 | 4.9520 |
| (0.5, 0.333, 0.125) | 0.6070 | 0.7921 | 0.9634 | 4.5407 | 5.0255 | 5.4143 |
| (0.333, 0.25, 0) | 0.6564 | 0.8230 | 1.0280 | 4.5413 | 5.0692 | 5.2808 |
| (0.25, 0, −0.375) | 0.7374 | 0.9402 | 1.1592 | 4.8101 | 4.9302 | 5.3172 |
| (0.25, 0, 0.375) | 0.7374 | 0.9401 | 1.1591 | 4.8101 | 4.9309 | 5.3167 |
| (0.167, −0.25, −0.125) | 0.7969 | 0.8076 | 1.1586 | 4.7972 | 5.0518 | 5.3151 |
| (0.333, 0.417, 0.5) | 0.6641 | 0.6847 | 0.9945 | 4.5421 | 5.0191 | 5.4212 |
| (0.333, 0.25, 0.25) | 0.6564 | 0.8229 | 1.0278 | 4.5423 | 5.0678 | 5.2808 |
| (0.5, 0.333, 0.25) | 0.6068 | 0.7914 | 0.9627 | 4.5432 | 5.0251 | 5.4154 |
| (0.333, 0.5, 0.125) | 0.6087 | 0.7913 | 0.9514 | 4.5439 | 5.0292 | 5.4387 |
| (0.333, 0.5, 0.375) | 0.6085 | 0.7915 | 0.9513 | 4.5451 | 5.0275 | 5.4381 |
| (0.083, 0.083, 0.375) | 0.5072 | 1.1052 | 1.1543 | 4.8188 | 4.9241 | 4.9889 |
| (0.417, −0.417, 0) | 0.5481 | 0.7964 | 0.9484 | 4.5471 | 5.0034 | 5.4773 |
| (0.417, −0.417, 0.125) | 0.5477 | 0.7964 | 0.9434 | 4.5471 | 5.0030 | 5.4896 |
| (0, 0, 0) | 0.5121 | 1.1124 | 1.1529 | 4.7201 | 4.8910 | 4.9514 |

BoltzTraP2 returned 1.2186 eV for the valence band's top and 4.4820 eV for the conduction band's bottom. Their difference is a gap of 3.263 eV, against 3.263 eV in the run that relaxed the cell, which had rVV10 and other settings. A semilocal gap is too narrow, and a hybrid functional widens it by mixing in exact exchange. In separate runs in our DFT code, the dielectric-dependent hybrid of r²SCAN made this state's gap 2.287 eV wider than r²SCAN did, so for transport the two sides were moved that much further apart. That matters only for carriers that heat excites across it, and leaves the masses as they are.

A series can swing between its points, so 40 further k-points beside the edges were calculated and kept out of the fit:

| k | V1 calculated | V1 fitted | C1 calculated | C1 fitted |
| --- | --- | --- | --- | --- |
| (−0.007, 0.005, 0.482) | 1.1961 | 1.1962 | 4.8795 | 4.8808 |
| (0.019, −0.026, 0.487) | 1.1991 | 1.1989 | 4.8509 | 4.8580 |
| (−0.047, −0.016, −0.452) | 1.1918 | 1.1919 | 4.8699 | 4.8673 |
| (0.038, −0.068, −0.412) | 1.2028 | 1.2027 | 4.7910 | 4.8009 |
| (0.159, 0.005, 0.482) | 1.1875 | 1.1876 | 4.7929 | 4.7919 |
| (0.185, −0.026, 0.487) | 1.1938 | 1.1938 | 4.7660 | 4.7671 |
| (0.12, −0.016, −0.452) | 1.2005 | 1.2004 | 4.7824 | 4.7823 |
| (0.205, −0.068, −0.412) | 1.1962 | 1.1958 | 4.7521 | 4.7526 |
| (0.159, −0.162, 0.232) | 1.2030 | 1.2033 | 4.7389 | 4.7382 |
| (0.185, −0.193, 0.237) | 1.1899 | 1.1890 | 4.7673 | 4.7683 |
| (0.12, −0.183, 0.298) | 1.2069 | 1.2068 | 4.7379 | 4.7363 |
| (0.205, −0.235, 0.338) | 1.1684 | 1.1698 | 4.8014 | 4.8000 |
| (0.159, −0.162, 0.482) | 1.2083 | 1.2086 | 4.7392 | 4.7391 |
| (0.185, −0.193, 0.487) | 1.1930 | 1.1920 | 4.7674 | 4.7678 |
| (0.12, −0.183, −0.452) | 1.2056 | 1.2056 | 4.7377 | 4.7358 |
| (0.205, −0.235, −0.412) | 1.1639 | 1.1652 | 4.8017 | 4.8011 |
| (0.159, −0.162, −0.268) | 1.1950 | 1.1953 | 4.7382 | 4.7369 |
| (0.185, −0.193, −0.263) | 1.1813 | 1.1803 | 4.7664 | 4.7686 |
| (0.12, −0.183, −0.202) | 1.1894 | 1.1897 | 4.7369 | 4.7328 |
| (0.205, −0.235, −0.162) | 1.1547 | 1.1558 | 4.8008 | 4.8010 |
| (0.326, 0.338, −0.018) | 1.0166 | 1.0165 | 4.5198 | 4.5199 |
| (0.352, 0.307, −0.013) | 1.0166 | 1.0167 | 4.5203 | 4.5207 |
| (0.286, 0.317, 0.048) | 1.0259 | 1.0264 | 4.5181 | 4.5190 |
| (0.371, 0.265, 0.088) | 1.0137 | 1.0134 | 4.5263 | 4.5268 |
| (0.326, 0.338, 0.232) | 1.0161 | 1.0160 | 4.4972 | 4.4973 |
| (0.352, 0.307, 0.237) | 1.0170 | 1.0165 | 4.5052 | 4.5059 |
| (0.286, 0.317, 0.298) | 1.0259 | 1.0263 | 4.5256 | 4.5264 |
| (0.371, 0.265, 0.338) | 1.0115 | 1.0108 | 4.5591 | 4.5595 |
| (0.493, −0.495, −0.018) | 0.9848 | 0.9847 | 4.4928 | 4.4928 |
| (−0.481, 0.474, −0.013) | 0.9820 | 0.9818 | 4.4964 | 4.4965 |
| (0.453, 0.484, 0.048) | 0.9843 | 0.9839 | 4.4930 | 4.4929 |
| (−0.462, 0.432, 0.088) | 0.9720 | 0.9714 | 4.5137 | 4.5137 |
| (0.493, −0.495, 0.232) | 0.9842 | 0.9842 | 4.4955 | 4.4955 |
| (−0.481, 0.474, 0.237) | 0.9836 | 0.9835 | 4.4989 | 4.4988 |
| (0.453, 0.484, 0.298) | 0.9835 | 0.9831 | 4.4905 | 4.4907 |
| (−0.462, 0.432, 0.338) | 0.9720 | 0.9738 | 4.5152 | 4.5152 |
| (0.493, −0.495, 0.482) | 0.9845 | 0.9844 | 4.4948 | 4.4948 |
| (−0.481, 0.474, 0.487) | 0.9818 | 0.9816 | 4.4986 | 4.4985 |
| (0.453, 0.484, −0.452) | 0.9849 | 0.9844 | 4.5014 | 4.5013 |
| (−0.462, 0.432, −0.412) | 0.9663 | 0.9671 | 4.5205 | 4.5205 |

Over all the bands, weighted by how near each level is to its edge, the root mean square miss is 1.0 meV. The series overshoots the calculated edges by 3 meV at most.

### Valleys and band edges

A valley is a minimum of a band's distance from the gap. Minima with a barrier of under 15 meV between them count as one valley, which is placed at a point of symmetry if it holds one, and its depth is that of its lowest point. These lie within 0.3 eV of their edge. Copies are those that symmetry makes, less any that are joined in that way, and more copies or bands hold more carriers at the same energy.

| Carriers | k | Depth (eV) | Copies | Bands |
| --- | --- | --- | --- | --- |
| holes | (0.117, −0.117, 0.444) | 0.000 | 2 | 1 |
| holes | (0, 0, 0.5) | 0.104 | 1 | 1 |
| holes | (0, 0.5, 0) | 0.237 | 1 | 1 |
| electrons | (0.5, 0.5, 0) | 0.000 | 1 | 1 |
| electrons | (0.117, −0.133, −0.278) | 0.236 | 2 | 1 |
| electrons | (−0.1, 0.05, 0.028) | 0.297 | 2 | 1 |

The highest valence band is 0.32 eV wide among the calculated points, and the lowest conduction band 0.60 eV.

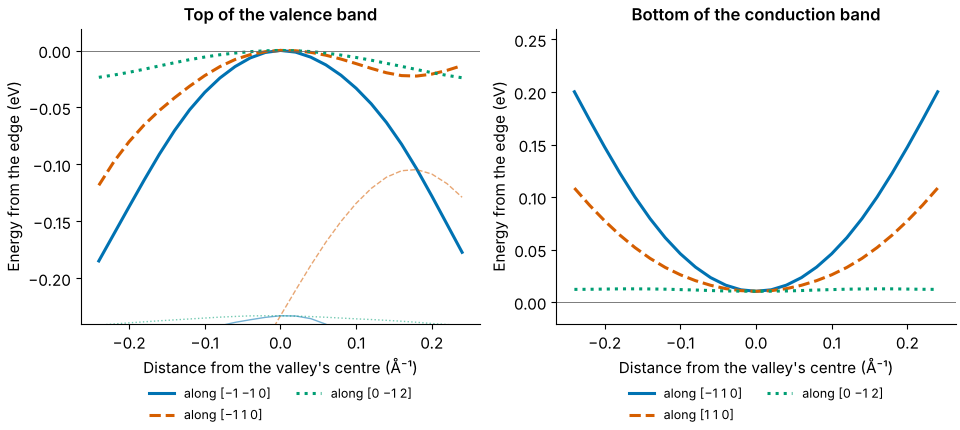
The interpolated bands of KRbAgSn3F9 (S544) near each edge, in r²SCAN, along the three principal axes of that side's conductivity. Thick lines are the band at the edge, and thin ones any of the next three that come into view. The two panels have their own scales.

The band at the holes' edge, in eV from that edge, through k = (0.117, −0.117, 0.444):

| Distance (Å⁻¹) | Along [−1 −1 0] | Along [−1 1 0] | Along [0 −1 2] |
| --- | --- | --- | --- |
| −0.24 | −0.1847 | −0.1183 | −0.0235 |
| −0.22 | −0.1609 | −0.0975 | −0.0215 |
| −0.20 | −0.1371 | −0.0800 | −0.0191 |
| −0.18 | −0.1136 | −0.0652 | −0.0164 |
| −0.16 | −0.0910 | −0.0526 | −0.0135 |
| −0.14 | −0.0703 | −0.0415 | −0.0107 |
| −0.12 | −0.0520 | −0.0313 | −0.0080 |
| −0.10 | −0.0367 | −0.0220 | −0.0057 |
| −0.08 | −0.0241 | −0.0141 | −0.0037 |
| −0.06 | −0.0141 | −0.0079 | −0.0022 |
| −0.04 | −0.0065 | −0.0036 | −0.0010 |
| −0.02 | −0.0017 | −0.0010 | −0.0002 |
| 0.00 | 0.0001 | 0.0001 | 0.0001 |
| 0.02 | −0.0014 | −0.0002 | −0.0002 |
| 0.04 | −0.0058 | −0.0016 | −0.0009 |
| 0.06 | −0.0126 | −0.0041 | −0.0022 |
| 0.08 | −0.0217 | −0.0075 | −0.0040 |
| 0.10 | −0.0331 | −0.0115 | −0.0061 |
| 0.12 | −0.0468 | −0.0157 | −0.0085 |
| 0.14 | −0.0631 | −0.0195 | −0.0112 |
| 0.16 | −0.0822 | −0.0220 | −0.0139 |
| 0.18 | −0.1039 | −0.0224 | −0.0167 |
| 0.20 | −0.1277 | −0.0207 | −0.0194 |
| 0.22 | −0.1524 | −0.0174 | −0.0218 |
| 0.24 | −0.1771 | −0.0132 | −0.0239 |

Its rise is its mean move away from the gap at ±0.04 Å⁻¹, and a parabola has m/mₑ = 3.81 eV Å² × k² over that rise. These masses are the fitted series' at this one point, and the next section's average over all the warm carriers.

| Along | Rise (meV) | Mass (mₑ) |
| --- | --- | --- |
| [−1 −1 0] | 6.25 | 0.98 |
| [−1 1 0] | 2.70 | 2.3 |
| [0 −1 2] | 1.05 | 5.8 |

The band at the electrons' edge, in eV from that edge, through k = (0.5, 0.5, 0):

| Distance (Å⁻¹) | Along [−1 1 0] | Along [1 1 0] | Along [0 −1 2] |
| --- | --- | --- | --- |
| −0.24 | 0.2002 | 0.1086 | 0.0122 |
| −0.22 | 0.1735 | 0.0923 | 0.0123 |
| −0.20 | 0.1476 | 0.0774 | 0.0125 |
| −0.18 | 0.1230 | 0.0639 | 0.0127 |
| −0.16 | 0.1001 | 0.0520 | 0.0127 |
| −0.14 | 0.0795 | 0.0417 | 0.0126 |
| −0.12 | 0.0614 | 0.0331 | 0.0124 |
| −0.10 | 0.0461 | 0.0261 | 0.0120 |
| −0.08 | 0.0334 | 0.0205 | 0.0116 |
| −0.06 | 0.0234 | 0.0161 | 0.0111 |
| −0.04 | 0.0162 | 0.0129 | 0.0107 |
| −0.02 | 0.0118 | 0.0110 | 0.0105 |
| 0.00 | 0.0104 | 0.0104 | 0.0104 |
| 0.02 | 0.0118 | 0.0110 | 0.0105 |
| 0.04 | 0.0162 | 0.0129 | 0.0107 |
| 0.06 | 0.0234 | 0.0161 | 0.0111 |
| 0.08 | 0.0334 | 0.0205 | 0.0116 |
| 0.10 | 0.0461 | 0.0261 | 0.0120 |
| 0.12 | 0.0614 | 0.0331 | 0.0124 |
| 0.14 | 0.0795 | 0.0417 | 0.0126 |
| 0.16 | 0.1001 | 0.0520 | 0.0127 |
| 0.18 | 0.1230 | 0.0639 | 0.0127 |
| 0.20 | 0.1476 | 0.0774 | 0.0125 |
| 0.22 | 0.1735 | 0.0923 | 0.0123 |
| 0.24 | 0.2002 | 0.1086 | 0.0122 |

Its rises and masses are found in the same way. A rise that is smaller than the fit's miss gives only a rough mass.

| Along | Rise (meV) | Mass (mₑ) |
| --- | --- | --- |
| [−1 1 0] | 5.80 | 1.1 |
| [1 1 0] | 2.50 | 2.4 |
| [0 −1 2] | 0.30 | 20 |

### Effective masses

The mass that counts for conduction averages over every valley and band that the carriers occupy. With one time τ between collisions, σ = ne²τ/m, so the calculated σ/τ and n give the tensor 1/m without any knowledge of τ.

For holes at 300 K, BoltzTraP2 returned these densities and conductivities, with σ/τ in 10¹⁶ S/(m s):

| Fermi level into the band (eV) | Holes per cm³ | xx | xy | xz | yy | yz | zz |
| --- | --- | --- | --- | --- | --- | --- | --- |
| −0.250 | 1.37×10¹⁶ | 0.0266 | 0.0091 | 0.0000 | 0.0198 | 0.0000 | 0.0017 |
| −0.230 | 2.97×10¹⁶ | 0.0577 | 0.0197 | 0.0000 | 0.0429 | 0.0000 | 0.0037 |
| −0.210 | 6.45×10¹⁶ | 0.1250 | 0.0427 | −0.0001 | 0.0929 | 0.0000 | 0.0080 |
| −0.190 | 1.40×10¹⁷ | 0.2709 | 0.0925 | −0.0002 | 0.2014 | 0.0000 | 0.0173 |
| −0.170 | 3.03×10¹⁷ | 0.5870 | 0.2005 | −0.0003 | 0.4365 | 0.0001 | 0.0375 |
| −0.150 | 6.56×10¹⁷ | 1.2717 | 0.4343 | −0.0007 | 0.9456 | 0.0002 | 0.0813 |
| −0.130 | 1.42×10¹⁸ | 2.7527 | 0.9400 | −0.0015 | 2.0469 | 0.0005 | 0.1757 |
| −0.110 | 3.07×10¹⁸ | 5.9490 | 2.0316 | −0.0033 | 4.4243 | 0.0010 | 0.3789 |
| −0.090 | 6.62×10¹⁸ | 12.8128 | 4.3757 | −0.0071 | 9.5315 | 0.0022 | 0.8121 |
| −0.070 | 1.42×10¹⁹ | 27.3961 | 9.3566 | −0.0152 | 20.3922 | 0.0048 | 1.7188 |
| −0.050 | 2.99×10¹⁹ | 57.7123 | 19.7112 | −0.0315 | 43.0121 | 0.0102 | 3.5438 |
| −0.030 | 6.14×10¹⁹ | 118.1120 | 40.3335 | −0.0630 | 88.2572 | 0.0214 | 6.9452 |

Between those rows, the 1.0×10¹⁷ holes per cm³ of a net doping of 10¹⁷ have this σ/τ, in the same unit:

```
    0.1938     0.0662    -0.0001
    0.0662     0.1441     0.0000
   -0.0001     0.0000     0.0124
```

Dividing by ne²/mₑ = 0.2818, also in that unit, gives 1/m in 1/mₑ:

```
    0.688     0.235     0.000
    0.235     0.511     0.000
    0.000     0.000     0.044
```

Its principal masses are 1.2 along [1 1 0], 2.9 along [−1 1 0] and 23 along [0 −1 2]. The conductivity mass of grains side by side is their harmonic mean, 2.41 mₑ. The Fermi level lies 0.199 eV from the edge, inside the gap, where one parabolic band of free electrons would hold 1.15×10¹⁶ per cm³. The density-of-states mass is therefore (1.00×10¹⁷/1.15×10¹⁶)^(2/3) = 4.22 mₑ.

With four different tenths of the k-points left out of the fit, though never the two at the edges, the conductivity mass is 2.406, 2.408, 2.404 and 2.391. Its largest change, 0.022 mₑ, is taken as the error from the sampling.

For electrons at 300 K, BoltzTraP2 returned these densities and conductivities, with σ/τ in 10¹⁶ S/(m s):

| Fermi level into the band (eV) | Electrons per cm³ | xx | xy | xz | yy | yz | zz |
| --- | --- | --- | --- | --- | --- | --- | --- |
| −0.240 | 1.20×10¹⁶ | 0.0206 | −0.0082 | 0.0002 | 0.0276 | 0.0002 | 0.0058 |
| −0.220 | 2.61×10¹⁶ | 0.0446 | −0.0177 | 0.0004 | 0.0598 | 0.0004 | 0.0125 |
| −0.200 | 5.66×10¹⁶ | 0.0967 | −0.0383 | 0.0009 | 0.1297 | 0.0008 | 0.0270 |
| −0.180 | 1.23×10¹⁷ | 0.2096 | −0.0831 | 0.0019 | 0.2810 | 0.0018 | 0.0586 |
| −0.160 | 2.66×10¹⁷ | 0.4541 | −0.1799 | 0.0041 | 0.6088 | 0.0038 | 0.1269 |
| −0.140 | 5.75×10¹⁷ | 0.9833 | −0.3897 | 0.0089 | 1.3183 | 0.0083 | 0.2749 |
| −0.120 | 1.24×10¹⁸ | 2.1268 | −0.8428 | 0.0193 | 2.8514 | 0.0180 | 0.5943 |
| −0.100 | 2.68×10¹⁸ | 4.5888 | −1.8184 | 0.0415 | 6.1522 | 0.0387 | 1.2815 |
| −0.080 | 5.76×10¹⁸ | 9.8486 | −3.9024 | 0.0882 | 13.2041 | 0.0826 | 2.7469 |
| −0.060 | 1.22×10¹⁹ | 20.9059 | −8.2821 | 0.1835 | 28.0285 | 0.1736 | 5.8147 |
| −0.040 | 2.54×10¹⁹ | 43.4109 | −17.1912 | 0.3661 | 58.1996 | 0.3537 | 12.0075 |
| −0.020 | 5.06×10¹⁹ | 86.5459 | −34.2465 | 0.6749 | 116.0240 | 0.6807 | 23.6947 |
| 0.000 | 9.44×10¹⁹ | 161.5270 | −63.8172 | 1.0963 | 216.5220 | 1.2001 | 43.4883 |

Between those rows, the 1.0×10¹⁷ electrons per cm³ of a net doping of 10¹⁷ have this σ/τ, in the same unit:

```
    0.1710    -0.0678     0.0016
   -0.0678     0.2293     0.0014
    0.0016     0.0014     0.0478
```

Dividing by ne²/mₑ = 0.2818, also in that unit, gives 1/m in 1/mₑ:

```
    0.607    -0.240     0.006
   -0.240     0.814     0.005
    0.006     0.005     0.170
```

Its principal masses are 1.0 along [−1 1 0], 2.2 along [1 1 0] and 5.9 along [0 −1 2]. The conductivity mass of grains side by side is their harmonic mean, 1.89 mₑ. The Fermi level lies 0.185 eV from the edge, inside the gap, where one parabolic band of free electrons would hold 1.94×10¹⁶ per cm³. The density-of-states mass is therefore (1.00×10¹⁷/1.94×10¹⁶)^(2/3) = 2.99 mₑ.

With four different tenths of the k-points left out of the fit, though never the two at the edges, the conductivity mass is 1.882, 1.887, 1.884 and 1.889. Its largest change, 0.0049 mₑ, is taken as the error from the sampling. BoltzTraP2's four fits and sums, for both carriers, took 13 s on 4 CPUs (AMD EPYC).

Hotter carriers reach further from the edge, where a band is no longer a parabola and other valleys begin:

| Carriers | T (K) | Lightest | Middle | Heaviest | Conductivity mass | Density-of-states mass |
| --- | --- | --- | --- | --- | --- | --- |
| holes | 300 | 1.18 | 2.87 | 22.7 | 2.41 | 4.22 |
| holes | 600 | 1.39 | 2.63 | over 30 | 2.69 | 3.88 |
| holes | 900 | 1.70 | 2.62 | over 30 | 3.06 | 3.68 |
| electrons | 300 | 1.03 | 2.23 | 5.90 | 1.89 | 2.99 |
| electrons | 600 | 1.04 | 2.18 | 6.80 | 1.92 | 2.55 |
| electrons | 900 | 1.11 | 2.18 | 7.90 | 2.02 | 2.34 |

### The undoped crystal

A band holds carriers as N = 2(m kT/2πħ²)^(3/2) levels at its edge would, with m the density-of-states mass above. Heat then excites nᵢ = √(N_c N_v) exp(−E_g/2kT) of each kind. The gap is 3.263 + 2.287 = 5.550 eV, with the correction from the dielectric-dependent hybrid of r²SCAN, and is kept at its value for atoms at rest. Hybrids differ in how much exact exchange they mix in, and so in the gap. In the calculation of this polymorph's optics, HSE06 widens it by 3.997 − 3.263 = 0.734 eV. That would multiply nᵢ at 300 K by exp((2.287 − 0.734) eV/2kT), which is about 1.1×10¹³, and shows how uncertain nᵢ is.

| T (K) | N_c (per cm³) | N_v (per cm³) | E_g/2kT | nᵢ (per cm³) | Fermi level above the valence top (eV) |
| --- | --- | --- | --- | --- | --- |
| 300 | 1.30×10²⁰ | 2.17×10²⁰ | 107.35 | 4.01×10⁻²⁷ | 2.782 |
| 600 | 2.89×10²⁰ | 5.43×10²⁰ | 53.68 | 0.00194 | 2.792 |
| 900 | 4.66×10²⁰ | 9.21×10²⁰ | 35.78 | 1.89×10⁵ | 2.802 |

### The Hall effect

With one kind of carrier alone, a Hall measurement gives n/r in place of the carriers' density n. With one time between collisions, the factor r is 1 for a single parabolic band, and departs from it where bands are warped or where light and heavy carriers conduct together. The sums were taken on a mesh of 75×75×49. For each carrier, S is the sum of v²(−∂f/∂E) along an axis, in 1/mₑ, and A is that of the slopes times the band's curvature in the plane of two axes, in 1/mₑ². For a field along axis 3, r₃ = A₁₂/(S₁S₂), and likewise for the others. None is given where the carriers would have to move along an axis with a mass over 3, since they would hop. A time that changes with energy would raise r. The fit and these sums took 9 s on 16 CPUs (AMD EPYC).

For holes, axes 1, 2 and 3 lie along [−1 −1 0], [−1 1 0] and [0 −1 2].

| T (K) | Per cm³ | S₁ | S₂ | S₃ | A₂₃ | A₁₃ | A₁₂ | r₃ |
| --- | --- | --- | --- | --- | --- | --- | --- | --- |
| 300 | 10¹⁷ | 0.8506 | 0.3487 | 0.04399 | 0.007294 | 0.04308 | 0.2648 | 0.89 |
| 300 | 10¹⁹ | 0.8496 | 0.3485 | 0.04334 | 0.007048 | 0.04247 | 0.2641 | 0.89 |
| 300 | 10²⁰ | 0.8405 | 0.3471 | 0.03784 | 0.005087 | 0.03723 | 0.2586 | 0.89 |
| 600 | 10¹⁷ | 0.7170 | 0.3798 | 0.01900 | 0.002139 | 0.01867 | 0.2587 | 0.95 |
| 600 | 10¹⁹ | 0.7161 | 0.3801 | 0.01882 | 0.002102 | 0.01850 | 0.2587 | 0.95 |
| 600 | 10²⁰ | 0.7071 | 0.3822 | 0.01724 | 0.001796 | 0.01695 | 0.2584 | 0.96 |
| 900 | 10¹⁷ | 0.5869 | 0.3815 | 0.01111 | 0.001023 | 0.01007 | 0.2267 | 1.01 |
| 900 | 10¹⁹ | 0.5860 | 0.3815 | 0.01104 | 0.001012 | 0.009991 | 0.2265 | 1.01 |
| 900 | 10²⁰ | 0.5780 | 0.3821 | 0.01042 | 9.190×10⁻⁴ | 0.009337 | 0.2250 | 1.02 |

For electrons, axes 1, 2 and 3 lie along [−1 1 0], [1 1 0] and [0 −1 2].

| T (K) | Per cm³ | S₁ | S₂ | S₃ | A₂₃ | A₁₃ | A₁₂ | r₃ |
| --- | --- | --- | --- | --- | --- | --- | --- | --- |
| 300 | 10¹⁷ | 0.9720 | 0.4487 | 0.1695 | 0.02102 | 0.1787 | 0.4345 | 1.00 |
| 300 | 10¹⁹ | 0.9719 | 0.4487 | 0.1688 | 0.02048 | 0.1781 | 0.4344 | 1.00 |
| 300 | 10²⁰ | 0.9714 | 0.4494 | 0.1630 | 0.01650 | 0.1740 | 0.4338 | 0.99 |
| 600 | 10¹⁷ | 0.9572 | 0.4595 | 0.1472 | 0.01034 | 0.1677 | 0.4224 | 0.96 |
| 600 | 10¹⁹ | 0.9570 | 0.4596 | 0.1469 | 0.01018 | 0.1675 | 0.4222 | 0.96 |
| 600 | 10²⁰ | 0.9547 | 0.4612 | 0.1438 | 0.008776 | 0.1661 | 0.4203 | 0.95 |
| 900 | 10¹⁷ | 0.9016 | 0.4584 | 0.1266 | 0.002221 | 0.1496 | 0.3646 | 0.88 |
| 900 | 10¹⁹ | 0.9009 | 0.4584 | 0.1264 | 0.002098 | 0.1494 | 0.3639 | 0.88 |
| 900 | 10²⁰ | 0.8948 | 0.4587 | 0.1237 | 9.857×10⁻⁴ | 0.1473 | 0.3576 | 0.87 |

### Limits

A mass's error bar is its largest change when a tenth of the k-points is left out of the fit. That covers the sampling alone, and not the functional or the model. Along [0 −1 2] the holes' mass is over 3, so their motion that way would be by hopping, and band transport's values along it aren't to be believed. Along [0 −1 2] the electrons' mass is over 3, so their motion that way would be by hopping, and band transport's values along it aren't to be believed. Spin–orbit coupling is left out of S544, though heavy elements make up much of a band edge in the run that relaxed the cell, so that side's mass is uncertain. No Boltzmann mobility is given. It would need the static permittivity and the elastic constants of this cell from DFT. Whether the crystal can be doped is a question for its defects.

## Thermoelectric transport in KRbAgSn3F9 (S544)

The bands are VASP's, in r²SCAN, with a Hubbard U where the polymorph has one.

The values are those of state S544, which stands for the polymorph. The bands, and any rates of scattering, are those of the calculation of the carriers.

### From the bands alone

The Seebeck coefficient S is the mean entropy that a carrier takes with it, over its charge. It depends on how the time between collisions changes with energy, and not on its size, so with few carriers, all of one kind, the bands nearly settle it. Rigid bands are filled to each doping. Two simple models show how much it hangs on the scattering: one time for all carriers, and a rate in proportion to the density of states, as sound waves give. σ/τ is the conductivity for each second of that one time. A mean S is tr(σS)/tr σ, in which each direction counts by its conductivity, so off-diagonal terms can put it outside the three entries shown. The second model's rate can turn the sign of S, which is that model's doing and no prediction. Where heat excites about as many carriers as the doping gives, electrons and holes cancel in S, which then hangs on the gap and on the ratio of their times.

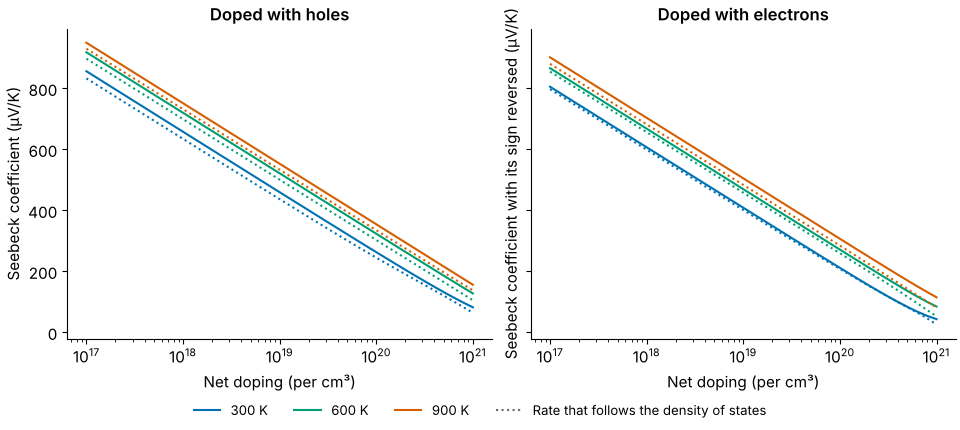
The Seebeck coefficient of KRbAgSn3F9 (S544) from its bands alone, for grains side by side. Solid lines give every carrier the same time between collisions, and dotted ones a rate of scattering in proportion to the density of states.

With holes, BoltzTraP2's sums give the following, with S in μV/K:

| T (K) | Net doping per cm³ | Fermi level into the band (eV) | S xx | S yy | S zz | Mean S | Mean S in the second model | σ/τ (S/(m s)) |
| --- | --- | --- | --- | --- | --- | --- | --- | --- |
| 300 | 10¹⁷ | −0.199 | +858 | +869 | +774 | +856 | +833 | 1.17×10¹⁵ |
| 300 | 3×10¹⁷ | −0.170 | +763 | +774 | +679 | +762 | +738 | 3.50×10¹⁵ |
| 300 | 10¹⁸ | −0.139 | +659 | +670 | +576 | +658 | +635 | 1.17×10¹⁶ |
| 300 | 3×10¹⁸ | −0.111 | +565 | +576 | +481 | +563 | +540 | 3.50×10¹⁶ |
| 300 | 10¹⁹ | −0.079 | +461 | +472 | +377 | +460 | +437 | 1.17×10¹⁷ |
| 300 | 3×10¹⁹ | −0.050 | +367 | +378 | +281 | +366 | +344 | 3.49×10¹⁷ |
| 300 | 10²⁰ | −0.016 | +264 | +276 | +176 | +263 | +245 | 1.15×10¹⁸ |
| 300 | 3×10²⁰ | +0.022 | +173 | +187 | +74 | +172 | +160 | 3.37×10¹⁸ |
| 300 | 10²¹ | +0.089 | +83 | +96 | −42 | +82 | +64 | 1.07×10¹⁹ |
| 600 | 10¹⁷ | −0.445 | +919 | +934 | +825 | +919 | +898 | 1.05×10¹⁵ |
| 600 | 3×10¹⁷ | −0.388 | +824 | +840 | +731 | +824 | +803 | 3.14×10¹⁵ |
| 600 | 10¹⁸ | −0.326 | +720 | +736 | +627 | +720 | +699 | 1.05×10¹⁶ |
| 600 | 3×10¹⁸ | −0.269 | +626 | +641 | +532 | +625 | +605 | 3.14×10¹⁶ |
| 600 | 10¹⁹ | −0.206 | +522 | +538 | +429 | +522 | +501 | 1.05×10¹⁷ |
| 600 | 3×10¹⁹ | −0.149 | +427 | +443 | +334 | +427 | +406 | 3.14×10¹⁷ |
| 600 | 10²⁰ | −0.084 | +324 | +339 | +229 | +324 | +303 | 1.04×10¹⁸ |
| 600 | 3×10²⁰ | −0.019 | +229 | +245 | +132 | +229 | +209 | 3.07×10¹⁸ |
| 600 | 10²¹ | +0.072 | +125 | +140 | +39 | +128 | +105 | 9.56×10¹⁸ |
| 900 | 10¹⁷ | −0.708 | +947 | +964 | +874 | +950 | +930 | 9.20×10¹⁴ |
| 900 | 3×10¹⁷ | −0.623 | +853 | +869 | +779 | +855 | +836 | 2.76×10¹⁵ |
| 900 | 10¹⁸ | −0.529 | +749 | +765 | +675 | +752 | +732 | 9.20×10¹⁵ |
| 900 | 3×10¹⁸ | −0.444 | +654 | +670 | +581 | +657 | +637 | 2.76×10¹⁶ |
| 900 | 10¹⁹ | −0.350 | +551 | +567 | +477 | +553 | +534 | 9.19×10¹⁶ |
| 900 | 3×10¹⁹ | −0.265 | +456 | +472 | +383 | +458 | +439 | 2.75×10¹⁷ |
| 900 | 10²⁰ | −0.169 | +352 | +368 | +279 | +355 | +335 | 9.12×10¹⁷ |
| 900 | 3×10²⁰ | −0.077 | +257 | +273 | +187 | +260 | +241 | 2.68×10¹⁸ |
| 900 | 10²¹ | +0.041 | +152 | +168 | +101 | +156 | +138 | 8.32×10¹⁸ |

With four different tenths of the k-points left out of the fit, the mean S at 300 K and 10¹⁹ holes per cm³ is +459.9, +460.0, +460.0 and +459.7.

With electrons, BoltzTraP2's sums give the following, with S in μV/K:

| T (K) | Net doping per cm³ | Fermi level into the band (eV) | S xx | S yy | S zz | Mean S | Mean S in the second model | σ/τ (S/(m s)) |
| --- | --- | --- | --- | --- | --- | --- | --- | --- |
| 300 | 10¹⁷ | −0.185 | −808 | −807 | −792 | −806 | −798 | 1.49×10¹⁵ |
| 300 | 3×10¹⁷ | −0.157 | −713 | −713 | −697 | −711 | −703 | 4.48×10¹⁵ |
| 300 | 10¹⁸ | −0.126 | −609 | −609 | −593 | −607 | −599 | 1.49×10¹⁶ |
| 300 | 3×10¹⁸ | −0.097 | −515 | −514 | −499 | −513 | −505 | 4.48×10¹⁶ |
| 300 | 10¹⁹ | −0.065 | −411 | −411 | −395 | −409 | −402 | 1.49×10¹⁷ |
| 300 | 3×10¹⁹ | −0.035 | −317 | −316 | −301 | −314 | −308 | 4.47×10¹⁷ |
| 300 | 10²⁰ | +0.002 | −214 | −213 | −199 | −212 | −208 | 1.49×10¹⁸ |
| 300 | 3×10²⁰ | +0.050 | −124 | −123 | −109 | −121 | −121 | 4.45×10¹⁸ |
| 300 | 10²¹ | +0.168 | −48 | −43 | −30 | −43 | −26 | 1.47×10¹⁹ |
| 600 | 10¹⁷ | −0.412 | −872 | −868 | −848 | −867 | −855 | 1.47×10¹⁵ |
| 600 | 3×10¹⁷ | −0.355 | −777 | −774 | −753 | −772 | −760 | 4.41×10¹⁵ |
| 600 | 10¹⁸ | −0.293 | −673 | −670 | −650 | −668 | −657 | 1.47×10¹⁶ |
| 600 | 3×10¹⁸ | −0.236 | −579 | −575 | −555 | −573 | −562 | 4.41×10¹⁶ |
| 600 | 10¹⁹ | −0.173 | −475 | −471 | −451 | −470 | −458 | 1.47×10¹⁷ |
| 600 | 3×10¹⁹ | −0.115 | −380 | −377 | −356 | −375 | −363 | 4.40×10¹⁷ |
| 600 | 10²⁰ | −0.047 | −277 | −273 | −253 | −272 | −259 | 1.47×10¹⁸ |
| 600 | 3×10²⁰ | +0.028 | −184 | −179 | −158 | −178 | −163 | 4.37×10¹⁸ |
| 600 | 10²¹ | +0.156 | −93 | −85 | −61 | −85 | −53 | 1.38×10¹⁹ |
| 900 | 10¹⁷ | −0.655 | −910 | −904 | −878 | −902 | −881 | 1.40×10¹⁵ |
| 900 | 3×10¹⁷ | −0.570 | −816 | −809 | −783 | −807 | −786 | 4.19×10¹⁵ |
| 900 | 10¹⁸ | −0.477 | −712 | −705 | −679 | −704 | −682 | 1.40×10¹⁶ |
| 900 | 3×10¹⁸ | −0.391 | −617 | −611 | −584 | −609 | −588 | 4.19×10¹⁶ |
| 900 | 10¹⁹ | −0.297 | −513 | −507 | −481 | −505 | −484 | 1.40×10¹⁷ |
| 900 | 3×10¹⁹ | −0.211 | −419 | −412 | −386 | −411 | −389 | 4.18×10¹⁷ |
| 900 | 10²⁰ | −0.112 | −315 | −309 | −282 | −307 | −285 | 1.39×10¹⁸ |
| 900 | 3×10²⁰ | −0.011 | −222 | −215 | −187 | −213 | −188 | 4.10×10¹⁸ |
| 900 | 10²¹ | +0.136 | −125 | −116 | −84 | −115 | −82 | 1.27×10¹⁹ |

With four different tenths of the k-points left out of the fit, the mean S at 300 K and 10¹⁹ electrons per cm³ is −409.0, −409.1, −408.7 and −408.5.

### Limits

The error bar on a Seebeck coefficient from the bands alone is its largest change when a tenth of the k-points is left out of the fit. That covers the sampling alone, and not the functional or the model. Along [0 −1 2] the holes' mass is over 3, so their motion that way would be by hopping, and band transport's values along it aren't to be believed. Along [0 −1 2] the electrons' mass is over 3, so their motion that way would be by hopping, and band transport's values along it aren't to be believed. Spin–orbit coupling is left out of S544, though heavy elements make up much of a band edge in the run that relaxed the cell, so that side's mass is uncertain. No power factor is given. It would need the static permittivity and the elastic constants of this cell from DFT. The bands are taken as rigid, and as they are at 0 K. Whether the crystal can be doped so far, or survives these temperatures, isn't decided here.
